# Simulated properties of Be2VBr8, polymorph S63

The nominal charges in Be2VBr8 are Be +2, V +4 and Br -1. A structure search gave the polymorphs and their orderings their names. “The learned potential” is the interatomic potential of that search. Our DFT code, like VASP, is a plane-wave DFT code. These logs supplement a report on the compound, whose other calculations supply the inputs that aren't derived here.

S63, an ordered state, as relaxed in r²SCAN+rVV10 with no U, in fractional coordinates:
P1; a 5.542, b 11.919, c 19.632, α 84.9, β 90.0, γ 90.0
Be 0.568 0.501 0.002
Be 0.572 0.749 0.249
Be 0.068 0.500 0.002
Be 0.072 0.749 0.249
Be 0.068 0.001 0.002
Be 0.064 0.249 0.249
Be 0.568 0.001 0.002
Be 0.564 0.249 0.249
V 0.054 0.251 0.751
V 0.576 0.001 0.498
V 0.545 0.752 0.752
V 0.561 0.501 0.499
Br 0.287 0.097 0.781
Br 0.317 0.861 0.028
Br 0.814 0.390 0.224
Br 0.818 0.152 0.468
Br 0.318 0.140 0.975
Br 0.782 0.905 0.724
Br 0.318 0.350 0.528
Br 0.814 0.109 0.274
Br 0.819 0.281 0.843
Br 0.333 0.038 0.588
Br 0.333 0.965 0.409
Br 0.824 0.221 0.658
Br 0.313 0.280 0.332
Br 0.318 0.533 0.084
Br 0.818 0.968 0.919
Br 0.821 0.718 0.166
Br 0.778 0.596 0.780
Br 0.818 0.361 0.028
Br 0.322 0.889 0.224
Br 0.318 0.652 0.470
Br 0.819 0.640 0.975
Br 0.285 0.406 0.721
Br 0.819 0.851 0.529
Br 0.321 0.609 0.275
Br 0.313 0.780 0.845
Br 0.803 0.535 0.589
Br 0.804 0.466 0.409
Br 0.308 0.725 0.660
Br 0.823 0.780 0.332
Br 0.818 0.033 0.084
Br 0.318 0.468 0.919
Br 0.314 0.219 0.166
Be has 4 Br at 2.19 Å; V has 4 Br at 2.28 Å.
By those neighbours, the Be polyhedra share edges with one another and form chains; no two V share an anion. All the bonds between cations and anions together form isolated groups and chains.

A calculation below may use another cell or other axes, or relax the structure again.

## Magnetism of Be2VBr8, polymorph S63

These runs look for the magnetic ground state. They fix a Hubbard U, try several fillings of the open shells, and go on to compare spin orders where there are any to compare.

Starting structure, polymorph S63, as r²SCAN+rVV10 relaxed it
atoms  volume (Å³ an atom)
44     29.354

Our DFT code, linear response in r²SCAN+U, polymorph S63, in a first state, with U in = V 4.0 eV, cell repeated 2×1×1
Crystal: 88 atoms, lattice volume = 2583.137 Å³
V (atom 8 and its equivalents): n₀ = 3.4257, χ₀ = -0.6591 eV⁻¹, χ = -0.1619 eV⁻¹, U = 4.661 eV
V (atom 9 and its equivalents): n₀ = 3.4232, χ₀ = -0.6596 eV⁻¹, χ = -0.1620 eV⁻¹, U = 4.658 eV
V (atom 10 and its equivalents): n₀ = 3.4255, χ₀ = -0.6616 eV⁻¹, χ = -0.1618 eV⁻¹, U = 4.667 eV
V (atom 11 and its equivalents): n₀ = 3.4228, χ₀ = -0.6609 eV⁻¹, χ = -0.1620 eV⁻¹, U = 4.660 eV

Our DFT code, linear response in r²SCAN+U, polymorph S63, in the lowest state of the search below, with U in = V 4.66 eV, cell repeated 2×1×1
Crystal: 88 atoms, lattice volume = 2583.137 Å³
V (atom 8 and its equivalents): n₀ = 3.4036, χ₀ = -0.6429 eV⁻¹, χ = -0.1607 eV⁻¹, U = 4.666 eV
V (atom 9 and its equivalents): n₀ = 3.4030, χ₀ = -0.6472 eV⁻¹, χ = -0.1607 eV⁻¹, U = 4.677 eV
V (atom 10 and its equivalents): n₀ = 3.4033, χ₀ = -0.6438 eV⁻¹, χ = -0.1607 eV⁻¹, U = 4.670 eV
V (atom 11 and its equivalents): n₀ = 3.4357, χ₀ = -0.6537 eV⁻¹, χ = -0.1527 eV⁻¹, U = 4.984 eV

U by element, polymorph S63. The U used comes from the state before the last search, as the mean over that element's sites, and the last column is how far it moves when recalculated in that search's lowest state
element  U used (eV)  from             change (eV)
V        4.66         linear response  0.09

Occupation-matrix control in r²SCAN+U, polymorph S63, V with 1 electrons on two of the cell's four V ions, over which the whole cell's energy is shared, while the others start as they last ended: 5 of 5 starts converged (the shell has 5 high-spin fillings), and the lowest 5 are listed
start            above lowest (eV an ion)  gap (eV)  moments (μB)
↑ xz, ↓ none     0.0000                    0.00      V |m| 1.32 to 1.62 Br |m| 0.00 to 0.15
↑ x2-y2, ↓ none  0.0099                    0.00      V |m| 1.31 to 1.61 Br |m| 0.00 to 0.15
↑ z2, ↓ none     0.0397                    0.00      V |m| 1.33 to 1.62 Br |m| 0.00 to 0.15
↑ yz, ↓ none     0.0418                    0.00      V |m| 1.31 to 1.61 Br |m| 0.00 to 0.15
↑ xy, ↓ none     0.7097                    0.00      V |m| 1.27 to 1.63 Br |m| 0.00 to 0.13

Occupation-matrix control in r²SCAN+U, polymorph S63, V with 2 electrons on two of the cell's four V ions, over which the whole cell's energy is shared, while the others start as they last ended: 12 of 12 starts converged (the shell has 10 high-spin fillings), and the lowest 10 are listed
start               above lowest (eV an ion)  gap (eV)  moments (μB)
↑ z2 x2-y2, ↓ none  0.0000                    0.00      V |m| 1.32 to 1.62 Br |m| 0.00 to 0.15
↑ xz yz, ↓ none     0.0025                    1.34      V |m| 1.31 to 1.32
↑ x2-y2, ↓ x2-y2    0.0025                    1.34      V |m| 1.31 to 1.32
↑ x2-y2 xy, ↓ none  0.0146                    1.20      V |m| 1.31 to 1.32
↑ yz x2-y2, ↓ none  0.0147                    1.20      V |m| 1.31 to 1.32
↑ xz x2-y2, ↓ none  0.0147                    1.20      V |m| 1.31 to 1.32
↑ z2 yz, ↓ none     0.0375                    1.13      V |m| 1.31 to 1.33
↑ z2 xz, ↓ none     0.0393                    1.04      V |m| 1.31 to 1.32
↑ z2 xy, ↓ none     0.0636                    0.93      V |m| 1.31 to 1.33
↑ z2, ↓ z2          0.2644                    0.00      V |m| 0.04 to 1.32 Br |m| 0.00 to 0.10

Our DFT code, U-ramping in r²SCAN+U, polymorph S63 (some columns)
ramp step   1: up U = 0.0000 eV  F+E_penalty+E_count = -101833.30007481 eV  (n_scf = 60, accepted)
ramp step   2: up U = 0.2500 eV  F+E_penalty+E_count = -101832.37154546 eV  (n_scf = 23, accepted)
ramp step   3: up U = 0.5000 eV  F+E_penalty+E_count = -101831.44990540 eV  (n_scf = 22, accepted)
ramp step   4: up U = 1.0000 eV  F+E_penalty+E_count = -101829.62460093 eV  (n_scf = 24, accepted)
ramp step   5: up U = 1.5000 eV  F+E_penalty+E_count = -101827.82300845 eV  (n_scf = 24, accepted)
ramp step   6: up U = 2.2500 eV  F+E_penalty+E_count = -101825.16760811 eV  (n_scf = 28, accepted)
ramp step   7: up U = 3.0000 eV  F+E_penalty+E_count = -101822.57376953 eV  (n_scf = 33, accepted)
ramp step   8: up U = 3.7500 eV  F+E_penalty+E_count = -101820.04783283 eV  (n_scf = 50, accepted)
ramp step   9: up U = 4.5000 eV  F+E_penalty+E_count = -101817.59727130 eV  (n_scf = 42, accepted)
ramp step  10: up U = 4.6600 eV  F+E_penalty+E_count = -101817.08533356 eV  (n_scf = 36, accepted)

The routes to the ground state at that U, polymorph S63. Each is named for its start, which the run is free to leave. The fillings tried have the nominal charge's count of electrons, or one within an electron of it. Where none of them beat the state that the search began with, an element's lowest filling is that state's
route                          E (eV)         gap (eV)  moments (μB)
lowest of all                  -101817.08528  0.0       V +1.32,+1.32,+1.32,+1.61 Br |m| 0.00 to 0.13
each element's lowest filling  -101817.08252  0.0       V +1.32,+1.62,+1.60,+1.33 Br |m| 0.00 to 0.15
Our code's search              -101817.06518  0.0       V +1.32,+1.62,+1.33,+1.31 Br |m| 0.00 to 0.13
U-ramping                      -101817.08528  0.0       V +1.32,+1.32,+1.32,+1.61 Br |m| 0.00 to 0.13

Unlike fillings after relaxation of the cell and atoms in r²SCAN+U+D4, polymorph S63. The spin orders are calculated on filling 2
state      atoms  volume (Å³ an atom)  space group  E (eV)         gap (eV)  moments (μB)
filling 1  44     30.24                P1           -101820.88429  0.0       V +1.44,+1.44,+1.44,+1.79 Br |m| 0.00 to 0.17
filling 2  44     30.241               P1           -101820.8843   0.0       V +1.44,+1.44,+1.44,+1.79 Br |m| 0.00 to 0.17
filling 3  44     30.417               P1           -101820.77724  1.309     V +1.43,+1.43,+1.43,+1.43 Br |m| 0.00 to 0.11

The same in HSE06+D4, polymorph S63
state      E (eV)         gap (eV)  moments (μB)
filling 2  -101560.26258  0.0       V +1.01,+1.00,+1.00,+1.39 Br |m| 0.00 to 0.11
filling 3  -101560.79545  1.764     V +1.01,+1.00,+1.01,+1.00

The primitive cell to which the supercells and wavevectors below refer, and its spins, polymorph S63
a =   5.5436  -0.0066   0.0021  (Å; length 5.544)
b =  -0.0154  12.0646   0.0256  (Å; length 12.065)
c =   0.0096  -1.6982  19.8914  (Å; length 19.964)
element  fractional position   moment (μB)
V        0.9509 0.2506 0.2489  +1.44
V        0.4328 0.0044 0.5032  +1.44
V        0.4512 0.7503 0.2479  +1.44
V        0.4397 0.5040 0.5014  +1.79

Collinear spin orders in r²SCAN+U, polymorph S63: the lowest 14 of 36, each against parallel spins in its own supercell (rows of the matrix on the primitive cell)
supercell    spins     above parallel (meV a primitive cell)  gap (eV)
100/011/002  uuuuduuu  4.289                                  0.00
100/010/002  uuuuuddd  4.292                                  0.00
100/011/002  uuuudddd  8.010                                  0.00
100/010/001  uddd      8.452                                  0.00
100/011/002  uduududd  8.538                                  0.00
100/011/002  uudddduu  10.947                                 0.00
100/011/002  udddduuu  12.769                                 0.00
100/010/001  uduu      14.901                                 0.00
100/011/002  uuuuuuud  15.154                                 0.00
100/010/002  uuuuuuud  15.649                                 0.00
100/010/001  uudu      18.211                                 0.00
100/010/001  udud      18.578                                 0.00
100/011/002  uududdud  20.372                                 0.00
100/010/001  uudd      21.365                                 0.00

The order that is called the lowest from here on, polymorph S63
uuuu in 100/010/001

Heisenberg fit, E = −Σ J s·s′ over pairs of unit spins within 13.62 Å, polymorph S63: 36 orders, rms energy 54.288 meV, rms miss of an order that is left out 11.772 meV
pair  distance (Å)  pairs a cell  J (meV)         error (meV)
V–V   5.54–5.73     5             6.490           0.531
V–V   6.03–6.08     3             3.279           1.126
V–V   6.29–6.34     2             0.516           1.328
V–V   6.63–6.73     6             0.937           0.622
V–V   7.90–8.04     2             not determined
V–V   8.16–8.26     6             not determined
V–V   10.01–10.12   3             not determined
V–V   10.24–10.39   7             not determined
V–V   10.45–10.45   1             not determined
V–V   10.70–10.70   1             not determined
V–V   11.03–11.09   6             not determined
V–V   11.42–11.50   2             not determined
V–V   12.02–12.09   6             not determined
V–V   12.39–12.58   3             not determined
V–V   12.60–12.69   5             not determined
V–V   12.96–13.11   2             not determined
V–V   13.26–13.29   8             not determined
V–V   13.51–13.56   2             not determined

Our DFT code, HSE06, polymorph S63, the lowest order, run in supercell 100/010/002
Crystal: 88 atoms, lattice volume = 2661.202 Å³
Magnetization: 8.0000 μB (296.0000 up, 288.0000 down)
Absolute magnetization: 13.2013 μB (∫|ρ↑−ρ↓|, with the PAW one-centre terms)
E sigma→0 (E₀):  -203104.029909 eV

Our DFT code, HSE06, polymorph S63, a rival (uuuuuddd in 100/010/002), run in supercell 100/010/002
Crystal: 88 atoms, lattice volume = 2661.202 Å³
Magnetization: 2.0000 μB (293.0000 up, 291.0000 down)
Absolute magnetization: 13.1698 μB (∫|ρ↑−ρ↓|, with the PAW one-centre terms)
E sigma→0 (E₀):  -203104.026368 eV

Classical Monte Carlo on the fitted couplings, without anisotropy, polymorph S63. Those that aren't determined keep the damped fit's own values. The order parameter m is the root of the spins' share in their strongest wavevector, and the other columns are the largest cell's. χ is from the net moment's mean square with nothing subtracted, so in a cell with a net moment it grows with the cell
T (K)  m, 320 spins  m, 1344 spins  m, 3840 spins  C (k_B a spin)  χ (μB/T a spin)  net moment / saturation  wavevector
7.51   0.838         0.661          0.628          1.01            52.2             0.438                    0 0 0.333
9.97   0.817         0.631          0.630          0.93            15.8             0.273                    0 0 0.333
12.3   0.816         0.728          0.683          1.23            21.1             0.355                    0 0 0.167
16.4   0.746         0.705          0.670          1.00            23.8             0.434                    0 0 0.333
20.2   0.763         0.602          0.613          1.05            6.73             0.258                    0 0 0.333
26.8   0.719         0.640          0.577          1.24            7.47             0.310                    0 0 0.167
35.6   0.685         0.591          0.487          1.13            10.8             0.426                    0 0 0
47.3   0.551         0.475          0.409          1.29            4.83             0.317                    0 0 0.167
58.5   0.420         0.296          0.208          1.96            0.46             0.108                    0 0 0.333
77     0.277         0.162          0.105          0.75            0.0634           0.045                    0 0 0.167
95.9   0.246         0.136          0.086          0.45            0.0235           0.031                    0 0.125 0.167
127    0.231         0.124          0.077          0.19            0.0112           0.025                    0.05 0.125 0.667

Peaks in that Monte Carlo, polymorph S63
spins  peak of m's variance (K)  maximum of smoothed C (K)  its height (k_B a spin)
320    10.56                     54.5                       1.63
1344   35.1                      54.5                       1.72
3840   24.3                      58.5                       1.67
peak of m's variance for 8 sets of couplings drawn from the fit's errors, each cooled through half as many temperatures, 320 spins (K): 5.83, 5.61, 4.8, 3.59, 5.82, 7.98, 5.48, 14.89
their standard deviation (K): 3.51
m at the lowest temperature (2 K), from the smallest cell to the largest: 0.772, 0.732, 0.783
the largest cell's strongest wavevector at the 38 temperatures below the peak: 0 0 0.167 at 24; 0 0 0.333 at 13; 0 0 0 at 1
its highest m there: 0.867
m stays large well above the peak of its variance, so that peak may lie below the temperature at which the order is lost
changes of that wavevector where m > 0.7: 5.66–7.0 K, [0.0, 0.0, 0.167] to [0.0, 0.0, 0.333]; 9.29–11.48 K, [0.0, 0.0, 0.333] to [0.0, 0.0, 0.167]

The lowest order after its own relaxation in r²SCAN+U+D4, polymorph S63
state         atoms  volume (Å³ an atom)  space group  E (eV)        gap (eV)  moments (μB)
lowest order  44     30.241               P1           -101820.8843  0.0       V +1.44,+1.44,+1.44,+1.79 Br |m| 0.00 to 0.17



Our DFT code, the lowest of the runs with spin–orbit coupling, polymorph S63. Fully relativistic potentials give this energy a zero of its own.
r²SCAN+U gives a shell that isn't half full too little orbital moment, in an f shell by several times, so its orbital and total moments here are unreliable
Magnetization: |M| = 4.0929 μB,  M = (+0.0031, +4.0929, -0.0053) μB
E sigma→0 (E₀):  -101704.244124 eV
--- Hubbard shell moments (per corrected site; Tr N in electrons; μ in μ_B) ---
  shell 0 (V): Tr N=3.3680  μ_S=(-0.0001, +1.7257, -0.0011)  μ_L=(-0.0040, -0.0726, +0.0049)  μ=(-0.0041, +1.6530, +0.0038)
  shell 1 (V): Tr N=3.3942  μ_S=(-0.0000, +2.0151, -0.0000)  μ_L=(+0.0080, -0.0540, +0.0036)  μ=(+0.0080, +1.9611, +0.0035)
  shell 2 (V): Tr N=3.3955  μ_S=(-0.0002, +2.0142, +0.0007)  μ_L=(-0.0059, -0.0592, -0.0045)  μ=(-0.0062, +1.9551, -0.0039)
  shell 3 (V): Tr N=3.3231  μ_S=(+0.0003, +2.1117, -0.0001)  μ_L=(+0.0005, -0.0561, +0.0046)  μ=(+0.0008, +2.0556, +0.0045)

### Limits

An order is the lowest only among the collinear ones that were tried, and on the one state of the open shells that they started from. Any temperature is for classical spins with fitted couplings. For an open f shell that isn't half filled, those leave out the shell's large anisotropy, and the temperature is no prediction.

## Thermal expansion and heat capacity of polymorph S63

The phonons here are calculated in the learned interatomic potential that was used for the structure search.

A harmonic crystal doesn't expand. A real one does because its frequencies change with strain, so that straining it can lower the phonons' free energy at the cost of some elastic energy. Two routes are taken. The first expands to first order about the static structure, which gives every direction. The second finds the least of the free energy over several volumes, which also gives the bulk modulus against temperature, but it keeps the static shape of the cell at each volume. Neither includes the change of frequency that the phonons' own amplitudes bring.

### Polymorph S63

The structure (P1, 44 atoms) was taken from DFT and relaxed again in the learned potential, since phonons need a structure at rest in the forces that are used. Its volume went from 29.354 to 28.850 Å³ per atom, a change of −1.7%, and the furthest that an atom moved within the cell was 0.077 Å. The conventional cell is then a = 5.517, b = 11.848 and c = 19.500 Å, with α = 84.8°, β = 90.0° and γ = 90.0°.

The force constants come from moving each of the 44 atoms of the primitive cell by ±0.02 Å along three axes, in a supercell of 1452 atoms whose shortest repeat is 36.0 Å. On a mesh of 14×6×4 wave vectors, which avoids Γ, the frequencies reach 18.88 THz and average 5.64 THz. The lowest is 0.12 THz, so none is imaginary.

The mesh's modes are spread as follows, per atom of the crystal. Each mode is divided among the elements by their shares of its kinetic energy.

| Frequency (THz) | All | Be | V | Br |
| --- | --- | --- | --- | --- |
| 0.00 to 0.63 | 0.0425 | 0.0010 | 0.0030 | 0.0385 |
| 0.63 to 1.26 | 0.4479 | 0.0066 | 0.0222 | 0.4191 |
| 1.26 to 1.89 | 0.4338 | 0.0028 | 0.0156 | 0.4154 |
| 1.89 to 2.52 | 0.3720 | 0.0064 | 0.0188 | 0.3468 |
| 2.52 to 3.15 | 0.3314 | 0.0048 | 0.0202 | 0.3064 |
| 3.15 to 3.78 | 0.1247 | 0.0042 | 0.0000 | 0.1206 |
| 3.78 to 4.41 | 0.1177 | 0.0028 | 0.0000 | 0.1149 |
| 4.41 to 5.03 | 0.0260 | 0.0005 | 0.0000 | 0.0255 |
| 5.03 to 5.66 | 0.0533 | 0.0006 | 0.0000 | 0.0527 |
| 5.66 to 6.29 | 0.1415 | 0.0004 | 0.0000 | 0.1411 |
| 6.29 to 6.92 | 0.0898 | 0.0000 | 0.0000 | 0.0898 |
| 6.92 to 7.55 | 0.0011 | 0.0000 | 0.0000 | 0.0011 |
| 10.70 to 11.33 | 0.1533 | 0.0003 | 0.1064 | 0.0466 |
| 11.33 to 11.96 | 0.1457 | 0.0535 | 0.0642 | 0.0280 |
| 11.96 to 12.59 | 0.1556 | 0.1194 | 0.0218 | 0.0143 |
| 13.22 to 13.85 | 0.0227 | 0.0215 | 0.0000 | 0.0012 |
| 13.85 to 14.47 | 0.0130 | 0.0122 | 0.0001 | 0.0007 |
| 14.47 to 15.10 | 0.0119 | 0.0113 | 0.0000 | 0.0006 |
| 15.10 to 15.73 | 0.0325 | 0.0303 | 0.0000 | 0.0022 |
| 15.73 to 16.36 | 0.1257 | 0.1162 | 0.0002 | 0.0093 |
| 16.36 to 16.99 | 0.0607 | 0.0566 | 0.0001 | 0.0041 |
| 16.99 to 17.62 | 0.0241 | 0.0231 | 0.0000 | 0.0009 |
| 17.62 to 18.25 | 0.0261 | 0.0252 | 0.0000 | 0.0009 |
| 18.25 to 18.88 | 0.0469 | 0.0456 | 0.0000 | 0.0013 |

#### Heat capacity and entropy

With x = hν/kT, a mode adds k·x²eˣ/(eˣ − 1)² to the heat capacity, k[x/(eˣ − 1) − ln(1 − e⁻ˣ)] to the entropy, and hν/2 + kT ln(1 − e⁻ˣ) to the free energy. These are averaged over the mesh, and given per atom. The mean square frequency is 60.29 THz², which corresponds to a Debye temperature of (h/k)·√(5⟨ν²⟩/3) = 481 K.

| T (K) | Free energy (meV) | Energy (meV) | Entropy (k) | Cv (k) | Cv (J/(g K)) |
| --- | --- | --- | --- | --- | --- |
| 0 | 35.01 | 35.01 | 0.0000 | 0.0000 | 0.0000 |
| 30 | 34.51 | 35.98 | 0.5661 | 0.9144 | 0.1181 |
| 40 | 33.90 | 36.89 | 0.8685 | 1.1870 | 0.1533 |
| 50 | 33.02 | 38.00 | 1.1561 | 1.3892 | 0.1794 |
| 75 | 29.83 | 41.38 | 1.7878 | 1.7184 | 0.2219 |
| 100 | 25.39 | 45.33 | 2.3131 | 1.9328 | 0.2496 |
| 125 | 19.92 | 49.68 | 2.7630 | 2.1003 | 0.2712 |
| 150 | 13.53 | 54.36 | 3.1585 | 2.2392 | 0.2892 |
| 200 | −1.58 | 64.49 | 3.8336 | 2.4508 | 0.3165 |
| 250 | −19.35 | 75.38 | 4.3970 | 2.5949 | 0.3351 |
| 300 | −39.36 | 86.78 | 4.8793 | 2.6933 | 0.3478 |
| 350 | −61.31 | 98.54 | 5.3000 | 2.7617 | 0.3567 |
| 400 | −84.96 | 110.55 | 5.6721 | 2.8105 | 0.3630 |
| 450 | −110.13 | 122.74 | 6.0053 | 2.8461 | 0.3676 |
| 500 | −136.66 | 135.07 | 6.3066 | 2.8729 | 0.3710 |
| 600 | −193.34 | 159.99 | 6.8339 | 2.9094 | 0.3757 |
| 700 | −254.22 | 185.17 | 7.2842 | 2.9323 | 0.3787 |
| 800 | −318.72 | 210.51 | 7.6769 | 2.9476 | 0.3807 |
| 900 | −386.40 | 235.96 | 8.0247 | 2.9583 | 0.3820 |
| 1000 | −456.92 | 261.49 | 8.3368 | 2.9661 | 0.3830 |

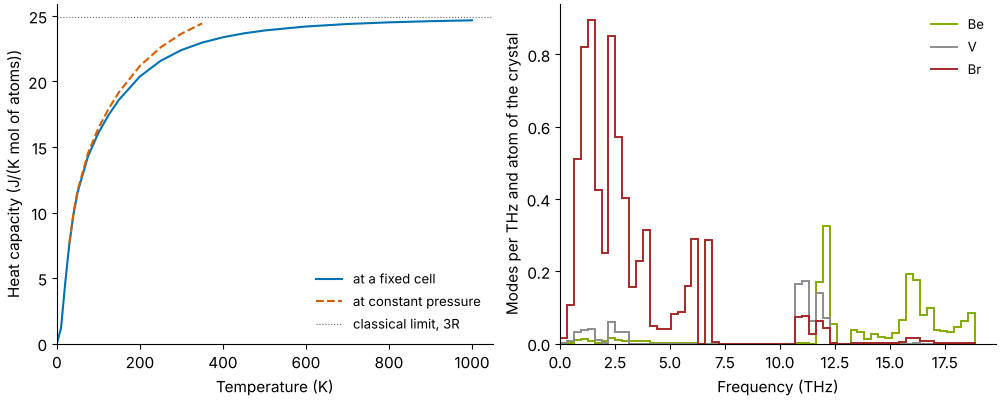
The lattice's heat capacity in S63 (left), and the density of the phonons from which it comes, divided among the elements by their shares of each mode's kinetic energy (right). The curve at constant pressure ends before the strain from warming passes 1.7% in the mean or 3% in one direction.

#### Stiffness

The cell was strained by ±0.6% in each of the six Voigt directions, with shears as engineering strains, and its atoms were relaxed each time. x, y and z are the Cartesian axes in which the conventional cell's unit vectors are a = (−1.000, 0.000, 0.000), b = (0.000, 1.000, −0.001), c = (0.000, 0.089, −0.996). Stresses are in GPa, and positive in tension.

| Strain | xx | yy | zz | yz | xz | xy | Energy (meV/atom) | Largest shift (Å) |
| --- | --- | --- | --- | --- | --- | --- | --- | --- |
| +xx | 0.215 | 0.030 | 0.022 | −0.007 | 0.000 | 0.000 | 0.119 | 0.009 |
| −xx | −0.219 | −0.033 | −0.024 | 0.007 | 0.000 | 0.000 | 0.120 | 0.009 |
| +yy | 0.030 | 0.100 | 0.027 | 0.010 | 0.000 | 0.000 | 0.057 | 0.010 |
| −yy | −0.032 | −0.111 | −0.028 | −0.012 | 0.000 | 0.000 | 0.061 | 0.010 |
| +zz | 0.022 | 0.026 | 0.097 | −0.013 | 0.000 | 0.000 | 0.056 | 0.010 |
| −zz | −0.024 | −0.029 | −0.107 | 0.015 | 0.000 | 0.000 | 0.059 | 0.010 |
| +yz | −0.007 | 0.010 | −0.015 | 0.029 | 0.000 | 0.000 | 0.018 | 0.005 |
| −yz | 0.007 | −0.011 | 0.013 | −0.029 | 0.000 | 0.000 | 0.018 | 0.006 |
| +xz | −0.001 | −0.001 | −0.001 | 0.000 | 0.030 | −0.005 | 0.018 | 0.010 |
| −xz | −0.001 | −0.001 | −0.001 | 0.000 | −0.030 | 0.005 | 0.018 | 0.011 |
| +xy | −0.001 | −0.001 | 0.000 | 0.000 | −0.005 | 0.036 | 0.022 | 0.010 |
| −xy | −0.001 | −0.001 | −0.001 | 0.000 | 0.005 | −0.036 | 0.021 | 0.010 |

Each column of the stiffness is the difference between two such stresses over 0.012. So C₁₁ = (0.215 − (−0.219))/0.012 = 36.2 GPa. Making the matrix symmetric and giving it the relaxed structure's symmetry changes no entry by more than 0.1 GPa.

| C (GPa) | xx | yy | zz | yz | xz | xy |
| --- | --- | --- | --- | --- | --- | --- |
| xx | 36.2 | 5.2 | 3.8 | −1.2 | 0.0 | 0.0 |
| yy | 5.2 | 17.6 | 4.6 | 1.8 | 0.0 | 0.0 |
| zz | 3.8 | 4.6 | 17.0 | −2.4 | 0.0 | 0.0 |
| yz | −1.2 | 1.8 | −2.4 | 4.9 | 0.0 | 0.0 |
| xz | 0.0 | 0.0 | 0.0 | 0.0 | 5.0 | −0.9 |
| xy | 0.0 | 0.0 | 0.0 | 0.0 | −0.9 | 5.9 |

Its least eigenvalue is 3.8 GPa, so it resists every strain. Its inverse is the compliance S, and one over the sum of S's upper left nine entries is the static bulk modulus under even pressure, 9.8 GPa.

#### Grüneisen parameters

The force constants were calculated again in each of the twelve strained cells. A mode with eigenvector e and angular frequency ω then has γᵢ = −⟨e|∂D/∂εᵢ|e⟩/(2ω²) = −∂ln ω/∂εᵢ, where D is the dynamical matrix, and its volume parameter is the mean of γ along x, y and z. The optical modes at Γ are these. Modes within 0.005 THz share their mean. No separate long-range electric term is added to the phonons, so the splitting of longitudinal from transverse optical modes is missing at Γ and rough near it.

| Mode | THz | Mostly | γ xx | γ yy | γ zz | γ volume |
| --- | --- | --- | --- | --- | --- | --- |
| 4 | 0.52 | Br 91% | 3.79 | 3.04 | 3.01 | 3.28 |
| 5 | 0.54 | Br 91% | 2.69 | 3.52 | 2.72 | 2.98 |
| 6 | 0.54 | Br 92% | 5.96 | 2.73 | 4.49 | 4.39 |
| 7 | 0.57 | Br 91% | 5.31 | 2.68 | 4.17 | 4.05 |
| 8 | 0.73 | Br 95% | 8.12 | 6.17 | 3.28 | 5.86 |
| 9 | 0.78 | Br 95% | 6.32 | 5.69 | 2.52 | 4.84 |
| 10 | 0.80 | Br 93% | 4.41 | 3.03 | 3.76 | 3.73 |
| 11 | 0.81 | Br 95% | 4.03 | 2.58 | 3.70 | 3.44 |
| 12 | 0.83 | Br 92% | 5.41 | 2.70 | 3.57 | 3.90 |
| 13 | 0.86 | Br 90% | 4.28 | 2.35 | 4.06 | 3.56 |
| 14 | 0.88 | Br 91% | 3.19 | 3.43 | 3.18 | 3.27 |
| 15 | 0.90 | Br 91% | 3.43 | 2.24 | 4.08 | 3.25 |
| 16 | 0.92 | Br 91% | 3.65 | 3.48 | 3.74 | 3.62 |
| 17 | 0.93 | Br 92% | 3.81 | 3.12 | 3.62 | 3.51 |
| 18 | 0.98 | Br 92% | 3.12 | 3.60 | 3.46 | 3.39 |
| 19 | 1.00 | Br 92% | 0.51 | 5.51 | 4.25 | 3.42 |
| 20 | 1.03 | Br 91% | 1.53 | 1.83 | 7.22 | 3.53 |
| 21 | 1.04 | Br 93% | 1.62 | 1.69 | 6.55 | 3.29 |
| 22 | 1.16 | Br 96% | 3.67 | 4.12 | 2.62 | 3.47 |
| 23 | 1.17 | Br 96% | 2.16 | 4.43 | 3.39 | 3.33 |
| 24 | 1.18 | Br 96% | 1.97 | 3.71 | 3.75 | 3.14 |
| 25 | 1.21 | Br 98% | 2.66 | 3.28 | 3.43 | 3.12 |
| 26 | 1.26 | Br 98% | 3.02 | 2.20 | 3.21 | 2.81 |
| 27 | 1.29 | Br 97% | 3.50 | 3.50 | 3.02 | 3.34 |
| 28 | 1.34 | Br 97% | 1.53 | 5.11 | 3.52 | 3.39 |
| 29 | 1.38 | Br 99% | 3.68 | 1.88 | 2.68 | 2.75 |
| 30 | 1.40 | Br 99% | 4.13 | 2.05 | 2.59 | 2.92 |
| 31 | 1.42 | Br 97% | 1.53 | 4.10 | 4.09 | 3.24 |
| 32 | 1.44 | Br 97% | 2.54 | 3.29 | 3.69 | 3.17 |
| 33 | 1.47 | Br 98% | 2.07 | 3.27 | 3.67 | 3.00 |
| 34 | 1.49 | Br 92% | 1.69 | 2.02 | 6.49 | 3.40 |
| 35 | 1.51 | Br 93% | 2.72 | 3.29 | 2.90 | 2.97 |
| 36 | 1.52 | Br 97% | 2.80 | 2.83 | 3.49 | 3.04 |
| 37 | 1.55 | Br 99% | 4.52 | 1.70 | 1.50 | 2.58 |
| 38 | 1.58 | Br 98% | 3.58 | 3.56 | 1.53 | 2.89 |
| 39 | 1.60 | Br 94% | 3.86 | 3.21 | 1.20 | 2.75 |
| 40 | 1.62 | Br 98% | 4.61 | 2.20 | 0.88 | 2.56 |
| 41 | 1.67 | Br 99% | 5.73 | 0.54 | 0.16 | 2.14 |
| 42 | 1.84 | Br 99% | 1.27 | 1.16 | 1.63 | 1.35 |
| 43 | 1.88 | Br 100% | 1.24 | 2.80 | 1.29 | 1.77 |
| 44 | 2.02 | Br 100% | 1.63 | 1.40 | 1.93 | 1.65 |
| 45 | 2.25 | Br 99% | 2.53 | −0.73 | −0.45 | 0.45 |
| 46 | 2.38 | Br 82% | 0.33 | −0.85 | 0.05 | −0.16 |
| 47 | 2.40 | Br 85% | 0.41 | 0.59 | −0.03 | 0.33 |
| 48 | 2.43 | Br 90% | −0.06 | 0.03 | 0.75 | 0.24 |
| 49 | 2.44 | Br 93% | −0.29 | 0.31 | 1.17 | 0.40 |
| 50 | 2.45 | Br 85% | 0.55 | 0.37 | 0.00 | 0.31 |
| 51 | 2.47 | Br 85% | 0.39 | −0.19 | 0.33 | 0.18 |
| 52 | 2.49 | Br 96% | 0.59 | 1.91 | 0.36 | 0.95 |
| 53 | 2.50 | Br 86% | 0.14 | −0.33 | 0.55 | 0.12 |
| 54 | 2.52 | Br 86% | 0.48 | 0.94 | 0.06 | 0.49 |
| 55 | 2.54 | Br 85% | −0.72 | 1.55 | 0.94 | 0.59 |
| 56 | 2.56 | Br 99% | 0.88 | 1.51 | 0.93 | 1.10 |
| 57 | 2.68 | Br 99% | 2.06 | 0.59 | 0.83 | 1.16 |
| 58 | 2.68 | Br 99% | 2.06 | 0.59 | 0.83 | 1.16 |
| 59 | 2.80 | Br 97% | 1.51 | 0.76 | 1.08 | 1.12 |
| 60 | 2.81 | Br 97% | 1.75 | 0.67 | 0.84 | 1.09 |
| 61 | 2.84 | Br 89% | 1.09 | 0.17 | −0.30 | 0.32 |
| 62 | 2.87 | Br 89% | −0.37 | 0.66 | 0.95 | 0.41 |
| 63 | 2.90 | Br 88% | −0.52 | 0.91 | 0.62 | 0.34 |
| 64 | 2.92 | Br 88% | −0.47 | 0.98 | 0.54 | 0.35 |
| 65 | 3.08 | Br 98% | 1.23 | 0.31 | 0.22 | 0.59 |
| 66 | 3.11 | Br 98% | 1.21 | 0.50 | 0.20 | 0.64 |
| 67 | 3.13 | Br 98% | 1.19 | 0.27 | 0.57 | 0.68 |
| 68 | 3.17 | Br 98% | 0.96 | 0.61 | 0.61 | 0.73 |
| 69 | 3.19 | Br 98% | 1.11 | 0.32 | 1.00 | 0.81 |
| 70 | 3.22 | Br 98% | 1.07 | 0.69 | 0.60 | 0.79 |
| 71 | 3.23 | Br 95% | 0.17 | 0.10 | −0.03 | 0.08 |
| 72 | 3.25 | Br 98% | 0.94 | 0.65 | 0.76 | 0.78 |
| 73 | 3.25 | Br 98% | 0.94 | 0.65 | 0.76 | 0.78 |
| 74 | 3.27 | Br 95% | 0.20 | 0.03 | 0.09 | 0.11 |
| 75 | 3.28 | Br 95% | 0.37 | 0.28 | −0.02 | 0.21 |
| 76 | 3.29 | Br 95% | 0.28 | 0.16 | 0.11 | 0.18 |
| 77 | 3.30 | Br 95% | 0.20 | −0.05 | 0.21 | 0.12 |
| 78 | 3.35 | Br 95% | 0.27 | 0.13 | 0.24 | 0.21 |
| 79 | 3.35 | Br 95% | 0.38 | 0.41 | 0.13 | 0.31 |
| 80 | 3.39 | Br 95% | 0.36 | 0.33 | 0.26 | 0.32 |
| 81 | 5.11 | Br 97% | −0.38 | 0.15 | 0.11 | −0.04 |
| 82 | 5.12 | Br 97% | −0.26 | 0.19 | 0.13 | 0.02 |
| 83 | 5.12 | Br 97% | −0.26 | 0.19 | 0.13 | 0.02 |
| 84 | 5.12 | Br 97% | −0.26 | 0.19 | 0.13 | 0.02 |
| 85 | 5.20 | Br 100% | 0.63 | 0.10 | 0.12 | 0.28 |
| 86 | 5.20 | Br 100% | 0.63 | 0.10 | 0.12 | 0.28 |
| 87 | 5.21 | Br 100% | 0.65 | 0.18 | 0.08 | 0.30 |
| 88 | 5.24 | Br 100% | 0.71 | 0.22 | 0.15 | 0.36 |
| 89 | 6.15 | Br 100% | 0.29 | 0.17 | 0.16 | 0.21 |
| 90 | 6.15 | Br 100% | 0.29 | 0.17 | 0.16 | 0.21 |
| 91 | 6.15 | Br 100% | 0.31 | 0.21 | 0.15 | 0.22 |
| 92 | 6.17 | Br 100% | 0.34 | 0.23 | 0.17 | 0.25 |
| 93 | 6.76 | Br 100% | −0.02 | 0.13 | 0.10 | 0.07 |
| 94 | 6.78 | Br 100% | 0.03 | 0.14 | 0.08 | 0.09 |
| 95 | 6.81 | Br 100% | 0.06 | 0.17 | 0.09 | 0.10 |
| 96 | 6.98 | Br 100% | 0.08 | 0.16 | 0.13 | 0.12 |
| 97 | 10.74 | V 69% | 0.31 | −0.38 | 0.03 | −0.01 |
| 98 | 10.79 | V 69% | 0.14 | −0.10 | 0.07 | 0.04 |
| 99 | 10.93 | V 69% | 0.04 | 0.13 | 0.11 | 0.09 |
| 100 | 10.97 | V 70% | −0.50 | 0.72 | 0.43 | 0.22 |
| 101 | 11.06 | V 70% | 0.31 | 0.06 | −0.09 | 0.09 |
| 102 | 11.16 | V 70% | 0.22 | 0.00 | −0.02 | 0.07 |
| 103 | 11.43 | V 70% | 0.31 | −0.05 | −0.04 | 0.07 |
| 104 | 11.48 | V 70% | 0.26 | −0.03 | 0.03 | 0.09 |
| 105 | 11.72 | V 73% | −0.29 | 0.18 | 0.24 | 0.04 |
| 106 | 11.75 | V 73% | −0.22 | 0.23 | 0.18 | 0.07 |
| 107 | 11.80 | V 73% | −0.18 | 0.31 | 0.13 | 0.09 |
| 108 | 11.82 | Be 94% | 0.84 | 0.26 | 0.07 | 0.39 |
| 109 | 11.84 | Be 94% | 0.85 | 0.28 | 0.06 | 0.40 |
| 110 | 11.84 | Be 95% | 0.85 | 0.28 | 0.06 | 0.40 |
| 111 | 11.84 | Be 95% | 0.87 | 0.30 | 0.08 | 0.42 |
| 112 | 11.90 | Be 95% | 0.84 | 0.14 | 0.25 | 0.41 |
| 113 | 11.91 | Be 95% | 0.82 | 0.12 | 0.27 | 0.40 |
| 114 | 11.92 | Be 95% | 0.82 | 0.12 | 0.27 | 0.40 |
| 115 | 11.92 | Be 95% | 0.84 | 0.15 | 0.27 | 0.42 |
| 116 | 11.97 | V 72% | 0.45 | −0.13 | −0.26 | 0.02 |
| 117 | 13.35 | Be 95% | 0.44 | 0.21 | 0.14 | 0.27 |
| 118 | 13.37 | Be 95% | 0.42 | 0.19 | 0.15 | 0.25 |
| 119 | 13.37 | Be 95% | 0.42 | 0.19 | 0.15 | 0.25 |
| 120 | 13.37 | Be 95% | 0.42 | 0.19 | 0.15 | 0.25 |
| 121 | 15.86 | Be 92% | 0.72 | 0.04 | −0.01 | 0.25 |
| 122 | 15.90 | Be 92% | 0.69 | −0.04 | 0.05 | 0.23 |
| 123 | 16.12 | Be 92% | 0.70 | 0.00 | 0.05 | 0.25 |
| 124 | 16.19 | Be 92% | 0.78 | 0.12 | −0.08 | 0.27 |
| 125 | 16.25 | Be 92% | 0.71 | −0.01 | 0.07 | 0.26 |
| 126 | 16.75 | Be 92% | 0.74 | 0.13 | −0.04 | 0.28 |
| 127 | 16.92 | Be 92% | 0.74 | 0.09 | 0.02 | 0.28 |
| 128 | 16.94 | Be 92% | 0.70 | 0.04 | 0.11 | 0.29 |
| 129 | 18.59 | Be 97% | 0.72 | 0.04 | 0.03 | 0.27 |
| 130 | 18.71 | Be 97% | 0.72 | 0.03 | 0.06 | 0.27 |
| 131 | 18.80 | Be 97% | 0.69 | 0.10 | 0.02 | 0.27 |
| 132 | 18.88 | Be 97% | 0.62 | 0.14 | 0.07 | 0.27 |

Over the whole mesh, with the branches numbered by frequency at each wave vector:

| Branch | Range (THz) | Mean γ | Its standard deviation | Heat capacity at 300 K (k) | Mostly |
| --- | --- | --- | --- | --- | --- |
| 1 | 0.12 to 0.80 | 3.17 | 0.44 | 0.999 | Br 91% |
| 2 | 0.18 to 0.82 | 2.90 | 0.40 | 0.999 | Br 92% |
| 3 | 0.25 to 0.90 | 2.89 | 0.33 | 0.999 | Br 92% |
| 4 | 0.41 to 0.92 | 2.93 | 0.39 | 0.999 | Br 92% |
| 5 | 0.44 to 0.94 | 2.93 | 0.37 | 0.999 | Br 92% |
| 6 | 0.56 to 0.99 | 2.94 | 0.35 | 0.999 | Br 93% |
| 7 | 0.63 to 1.01 | 2.95 | 0.44 | 0.998 | Br 93% |
| 8 | 0.67 to 1.03 | 3.01 | 0.53 | 0.998 | Br 94% |
| 9 | 0.72 to 1.06 | 3.01 | 0.48 | 0.998 | Br 94% |
| 10 | 0.75 to 1.08 | 3.04 | 0.48 | 0.998 | Br 94% |
| 11 | 0.77 to 1.10 | 3.02 | 0.44 | 0.998 | Br 93% |
| 12 | 0.78 to 1.12 | 2.97 | 0.42 | 0.998 | Br 94% |
| 13 | 0.81 to 1.14 | 2.97 | 0.42 | 0.998 | Br 93% |
| 14 | 0.84 to 1.17 | 2.93 | 0.40 | 0.998 | Br 93% |
| 15 | 0.86 to 1.19 | 2.91 | 0.40 | 0.997 | Br 94% |
| 16 | 0.90 to 1.22 | 2.88 | 0.37 | 0.997 | Br 94% |
| 17 | 0.93 to 1.23 | 2.86 | 0.34 | 0.997 | Br 94% |
| 18 | 0.96 to 1.25 | 2.85 | 0.34 | 0.997 | Br 94% |
| 19 | 0.98 to 1.27 | 2.83 | 0.31 | 0.997 | Br 94% |
| 20 | 0.99 to 1.28 | 2.86 | 0.32 | 0.997 | Br 94% |
| 21 | 1.07 to 1.31 | 2.88 | 0.33 | 0.997 | Br 94% |
| 22 | 1.11 to 1.33 | 2.88 | 0.35 | 0.997 | Br 94% |
| 23 | 1.13 to 1.37 | 2.81 | 0.33 | 0.997 | Br 95% |
| 24 | 1.16 to 1.39 | 2.78 | 0.30 | 0.996 | Br 95% |
| 25 | 1.17 to 1.42 | 2.73 | 0.35 | 0.996 | Br 95% |
| 26 | 1.22 to 1.44 | 2.70 | 0.33 | 0.996 | Br 94% |
| 27 | 1.26 to 1.48 | 2.69 | 0.31 | 0.996 | Br 95% |
| 28 | 1.29 to 1.49 | 2.71 | 0.34 | 0.996 | Br 94% |
| 29 | 1.34 to 1.52 | 2.62 | 0.29 | 0.996 | Br 95% |
| 30 | 1.36 to 1.53 | 2.55 | 0.35 | 0.996 | Br 95% |
| 31 | 1.39 to 1.55 | 2.59 | 0.29 | 0.995 | Br 94% |
| 32 | 1.40 to 1.60 | 2.52 | 0.38 | 0.995 | Br 95% |
| 33 | 1.43 to 1.64 | 2.44 | 0.44 | 0.995 | Br 96% |
| 34 | 1.44 to 1.68 | 2.43 | 0.42 | 0.995 | Br 97% |
| 35 | 1.47 to 1.73 | 2.35 | 0.43 | 0.995 | Br 97% |
| 36 | 1.48 to 1.80 | 2.33 | 0.42 | 0.994 | Br 97% |
| 37 | 1.51 to 1.98 | 2.18 | 0.56 | 0.994 | Br 98% |
| 38 | 1.53 to 2.00 | 2.14 | 0.59 | 0.994 | Br 98% |
| 39 | 1.55 to 2.09 | 1.97 | 0.78 | 0.993 | Br 98% |
| 40 | 1.57 to 2.11 | 2.00 | 0.75 | 0.993 | Br 97% |
| 41 | 1.67 to 2.18 | 1.19 | 0.74 | 0.992 | Br 98% |
| 42 | 1.79 to 2.21 | 1.03 | 0.44 | 0.992 | Br 97% |
| 43 | 1.82 to 2.22 | 1.27 | 0.64 | 0.991 | Br 97% |
| 44 | 1.90 to 2.23 | 1.26 | 0.55 | 0.991 | Br 98% |
| 45 | 2.15 to 2.27 | 0.51 | 0.16 | 0.990 | Br 97% |
| 46 | 2.16 to 2.40 | 0.47 | 0.23 | 0.989 | Br 94% |
| 47 | 2.16 to 2.41 | 0.62 | 0.28 | 0.989 | Br 92% |
| 48 | 2.17 to 2.43 | 0.53 | 0.24 | 0.988 | Br 92% |
| 49 | 2.19 to 2.44 | 0.54 | 0.30 | 0.988 | Br 91% |
| 50 | 2.21 to 2.46 | 0.60 | 0.32 | 0.988 | Br 92% |
| 51 | 2.22 to 2.47 | 0.58 | 0.34 | 0.988 | Br 91% |
| 52 | 2.23 to 2.49 | 0.60 | 0.33 | 0.988 | Br 93% |
| 53 | 2.25 to 2.51 | 0.72 | 0.34 | 0.988 | Br 92% |
| 54 | 2.28 to 2.53 | 0.73 | 0.24 | 0.987 | Br 92% |
| 55 | 2.34 to 2.55 | 0.67 | 0.31 | 0.987 | Br 91% |
| 56 | 2.36 to 2.57 | 0.80 | 0.34 | 0.987 | Br 93% |
| 57 | 2.41 to 2.67 | 0.77 | 0.30 | 0.986 | Br 94% |
| 58 | 2.42 to 2.68 | 0.75 | 0.32 | 0.986 | Br 93% |
| 59 | 2.45 to 2.80 | 0.71 | 0.29 | 0.986 | Br 92% |
| 60 | 2.47 to 2.81 | 0.80 | 0.26 | 0.986 | Br 93% |
| 61 | 2.47 to 2.85 | 0.47 | 0.18 | 0.985 | Br 90% |
| 62 | 2.49 to 2.87 | 0.54 | 0.17 | 0.985 | Br 90% |
| 63 | 2.51 to 2.91 | 0.55 | 0.20 | 0.985 | Br 90% |
| 64 | 2.53 to 2.92 | 0.61 | 0.17 | 0.985 | Br 90% |
| 65 | 2.54 to 3.09 | 0.54 | 0.25 | 0.984 | Br 93% |
| 66 | 2.57 to 3.09 | 0.61 | 0.26 | 0.984 | Br 94% |
| 67 | 2.60 to 3.10 | 0.76 | 0.40 | 0.983 | Br 95% |
| 68 | 2.62 to 3.13 | 0.83 | 0.38 | 0.983 | Br 95% |
| 69 | 2.81 to 3.14 | 0.34 | 0.22 | 0.982 | Br 91% |
| 70 | 2.86 to 3.16 | 0.37 | 0.19 | 0.982 | Br 91% |
| 71 | 2.89 to 3.18 | 0.44 | 0.15 | 0.981 | Br 92% |
| 72 | 2.90 to 3.19 | 0.45 | 0.12 | 0.981 | Br 92% |
| 73 | 3.27 to 3.84 | 0.23 | 0.08 | 0.973 | Br 97% |
| 74 | 3.31 to 3.85 | 0.26 | 0.09 | 0.973 | Br 97% |
| 75 | 3.33 to 3.86 | 0.27 | 0.08 | 0.973 | Br 97% |
| 76 | 3.34 to 3.87 | 0.32 | 0.06 | 0.972 | Br 97% |
| 77 | 3.35 to 3.94 | 0.37 | 0.02 | 0.971 | Br 97% |
| 78 | 3.37 to 3.95 | 0.41 | 0.04 | 0.971 | Br 97% |
| 79 | 3.40 to 3.96 | 0.42 | 0.05 | 0.970 | Br 97% |
| 80 | 3.41 to 3.96 | 0.43 | 0.05 | 0.970 | Br 97% |
| 81 | 3.93 to 5.06 | 0.19 | 0.14 | 0.959 | Br 98% |
| 82 | 3.94 to 5.06 | 0.21 | 0.14 | 0.959 | Br 98% |
| 83 | 3.95 to 5.06 | 0.22 | 0.15 | 0.959 | Br 98% |
| 84 | 3.96 to 5.06 | 0.24 | 0.14 | 0.959 | Br 98% |
| 85 | 5.26 to 5.92 | 0.18 | 0.01 | 0.935 | Br 99% |
| 86 | 5.26 to 5.93 | 0.20 | 0.01 | 0.935 | Br 99% |
| 87 | 5.26 to 5.93 | 0.21 | 0.01 | 0.935 | Br 99% |
| 88 | 5.27 to 5.93 | 0.22 | 0.02 | 0.935 | Br 99% |
| 89 | 5.98 to 6.15 | 0.21 | 0.01 | 0.925 | Br 100% |
| 90 | 5.99 to 6.15 | 0.21 | 0.00 | 0.925 | Br 100% |
| 91 | 5.99 to 6.16 | 0.22 | 0.00 | 0.924 | Br 100% |
| 92 | 5.99 to 6.17 | 0.23 | 0.01 | 0.924 | Br 100% |
| 93 | 6.69 to 6.77 | 0.07 | 0.01 | 0.909 | Br 100% |
| 94 | 6.71 to 6.80 | 0.08 | 0.01 | 0.908 | Br 100% |
| 95 | 6.73 to 6.83 | 0.09 | 0.01 | 0.908 | Br 100% |
| 96 | 6.75 to 6.96 | 0.10 | 0.02 | 0.906 | Br 100% |
| 97 | 10.75 to 10.85 | 0.05 | 0.03 | 0.784 | V 69% |
| 98 | 10.81 to 10.91 | 0.05 | 0.02 | 0.782 | V 69% |
| 99 | 10.92 to 10.98 | 0.09 | 0.04 | 0.779 | V 69% |
| 100 | 10.97 to 11.09 | 0.10 | 0.04 | 0.777 | V 69% |
| 101 | 11.03 to 11.12 | 0.06 | 0.02 | 0.775 | V 69% |
| 102 | 11.12 to 11.27 | 0.10 | 0.04 | 0.770 | V 70% |
| 103 | 11.22 to 11.42 | 0.10 | 0.03 | 0.767 | V 70% |
| 104 | 11.33 to 11.47 | 0.13 | 0.06 | 0.763 | V 70% |
| 105 | 11.72 to 11.85 | 0.04 | 0.02 | 0.749 | V 72% |
| 106 | 11.75 to 11.98 | 0.06 | 0.01 | 0.747 | V 72% |
| 107 | 11.79 to 12.03 | 0.08 | 0.04 | 0.745 | V 70% |
| 108 | 11.82 to 12.12 | 0.21 | 0.14 | 0.743 | V 42% |
| 109 | 11.83 to 12.25 | 0.40 | 0.02 | 0.741 | Be 93% |
| 110 | 11.84 to 12.26 | 0.40 | 0.02 | 0.741 | Be 92% |
| 111 | 11.85 to 12.26 | 0.41 | 0.02 | 0.740 | Be 93% |
| 112 | 11.90 to 12.27 | 0.35 | 0.12 | 0.740 | Be 79% |
| 113 | 11.91 to 12.30 | 0.40 | 0.04 | 0.738 | Be 92% |
| 114 | 11.92 to 12.31 | 0.41 | 0.03 | 0.738 | Be 93% |
| 115 | 11.92 to 12.31 | 0.41 | 0.03 | 0.738 | Be 93% |
| 116 | 11.94 to 12.32 | 0.36 | 0.14 | 0.738 | Be 80% |
| 117 | 13.38 to 15.65 | 0.22 | 0.02 | 0.646 | Be 94% |
| 118 | 13.40 to 15.66 | 0.22 | 0.02 | 0.644 | Be 94% |
| 119 | 13.41 to 15.91 | 0.22 | 0.02 | 0.640 | Be 94% |
| 120 | 13.43 to 15.93 | 0.21 | 0.03 | 0.630 | Be 93% |
| 121 | 15.78 to 15.99 | 0.23 | 0.01 | 0.599 | Be 92% |
| 122 | 15.83 to 16.06 | 0.23 | 0.01 | 0.597 | Be 93% |
| 123 | 15.91 to 16.30 | 0.24 | 0.01 | 0.592 | Be 92% |
| 124 | 16.04 to 16.30 | 0.24 | 0.02 | 0.590 | Be 92% |
| 125 | 16.09 to 16.58 | 0.24 | 0.02 | 0.584 | Be 93% |
| 126 | 16.25 to 16.75 | 0.25 | 0.03 | 0.577 | Be 93% |
| 127 | 16.36 to 17.01 | 0.25 | 0.03 | 0.569 | Be 93% |
| 128 | 16.67 to 17.13 | 0.24 | 0.04 | 0.563 | Be 94% |
| 129 | 17.07 to 18.65 | 0.25 | 0.01 | 0.522 | Be 97% |
| 130 | 17.19 to 18.74 | 0.25 | 0.02 | 0.519 | Be 97% |
| 131 | 17.36 to 18.79 | 0.25 | 0.03 | 0.516 | Be 97% |
| 132 | 17.52 to 18.88 | 0.25 | 0.02 | 0.510 | Be 97% |

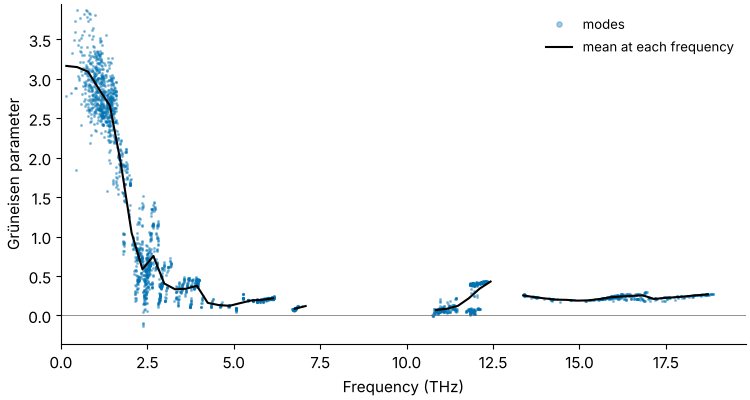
The volume Grüneisen parameters of 2,500 modes of S63 picked at random from the mesh, of which 10 lie outside the plot. A positive one softens as the crystal swells. Modes with a negative one hold 0.1% of the heat capacity at 300 K.

#### Expansion to first order

Warming at a fixed cell builds up a thermal pressure, positive in compression, whose slope with temperature is Σ c·γᵢ/V over the modes, where c is a mode's heat capacity. Letting the cell yield turns that into α = S·Σ c·γ/V. At 300 K, Cv = 2.6933 k per atom and V = 28.850 Å³ per atom, so Cv/V = 1.2889 MPa/K.

| Direction | γ, weighted by heat capacity | Thermal pressure's slope (MPa/K) | α (10⁻⁶/K) |
| --- | --- | --- | --- |
| xx | 1.224 | 1.578 | 29.08 |
| yy | 1.152 | 1.485 | 53.71 |
| zz | 1.191 | 1.535 | 73.30 |
| yz | 0.026 | 0.033 | 29.55 |
| xz | 0.009 | 0.011 | 3.17 |
| xy | 0.001 | 0.002 | 0.61 |

The first three add up to a volume coefficient of 156.1×10⁻⁶/K, and the shears are engineering strains. The tensor's principal values are 29.0, 45.8, 81.3×10⁻⁶/K. Zero-point motion alone swells the static cell by 0.75% in volume. The heat capacity at constant pressure adds T·V·α·C·α, which is 0.1499 k per atom at 300 K.

| T (K) | γ = αBV/Cv | α along a (10⁻⁶/K) | along b | along c | α volume | Volume over the static one (%) | Cp (J/(K mol of atoms)) |
| --- | --- | --- | --- | --- | --- | --- | --- |
| 30 | 2.262 | 15.86 | 34.61 | 48.41 | 101.15 | 0.887 | 7.656 |
| 40 | 2.032 | 18.92 | 40.54 | 55.94 | 117.94 | 0.998 | 9.965 |
| 50 | 1.883 | 20.83 | 44.11 | 60.30 | 127.91 | 1.121 | 11.690 |
| 75 | 1.668 | 23.34 | 48.56 | 65.47 | 140.17 | 1.459 | 14.539 |
| 100 | 1.541 | 24.64 | 50.55 | 67.61 | 145.63 | 1.817 | 16.432 |
| 125 | 1.449 | 25.58 | 51.63 | 68.71 | 148.75 | 2.185 | 17.934 |
| 150 | 1.378 | 26.36 | 52.30 | 69.35 | 150.84 | 2.559 | 19.199 |
| 200 | 1.281 | 27.59 | 53.06 | 70.02 | 153.49 | 3.321 | 21.180 |
| 250 | 1.222 | 28.47 | 53.45 | 70.35 | 155.07 | 4.093 | 22.601 |
| 300 | 1.185 | 29.08 | 53.68 | 70.53 | 156.09 | 4.871 | 23.640 |
| 350 | 1.161 | 29.51 | 53.82 | 70.64 | 156.77 | 5.653 | 24.429 |

Under 30 K the mesh is too coarse for the few modes that count. By 400 K the strain from warming has passed 1.7% in the mean or 3% in one direction, and a theory of first order gives no value.

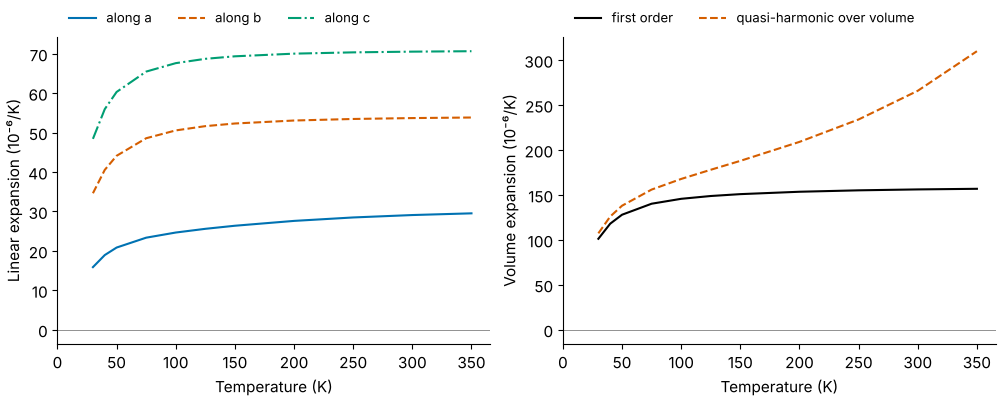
The coefficients of thermal expansion of S63, along the conventional cell's axes to first order (left) and of its volume (right). The first-order curves end before the strain from warming passes 1.7% in the mean or 3% in one direction. The quasi-harmonic curve ends where its least free energy leaves the volumes in the fit, or at 1,000 K.

#### The quasi-harmonic approximation over volume

At each of these volumes the cell's shape and the atoms were relaxed in the static potential, and the phonons were calculated again. Energies are in meV per atom, the static one being measured from the static minimum.

| Change (%) | Volume (Å³/atom) | Static energy | Static pressure (GPa) | Lowest mode (THz) | Mean (THz) | Phonons' free energy at 0 K | 300 K | 600 K | 900 K | In the fit |
| --- | --- | --- | --- | --- | --- | --- | --- | --- | --- | --- |
| −3.5 | 27.840 | 1.21 | 0.402 | 0.15i | 5.720 | 35.49 | −36.74 | −188.17 | −378.64 | no |
| −2.0 | 28.273 | 0.38 | 0.215 | 0.13 | 5.688 | 35.28 | −37.67 | −190.02 | −381.43 | yes |
| −1.0 | 28.562 | 0.09 | 0.103 | 0.12 | 5.665 | 35.15 | −38.50 | −191.65 | −383.87 | yes |
| 0.0 | 28.850 | 0.00 | 0.000 | 0.12 | 5.644 | 35.01 | −39.36 | −193.35 | −386.41 | yes |
| 1.0 | 29.139 | 0.09 | −0.093 | 0.11 | 5.623 | 34.88 | −40.21 | −195.02 | −388.91 | yes |
| 2.0 | 29.427 | 0.33 | −0.178 | 0.11 | 5.604 | 34.76 | −41.05 | −196.68 | −391.39 | yes |
| 3.5 | 29.860 | 0.97 | −0.291 | 0.10 | 5.576 | 34.59 | −42.31 | −199.16 | −395.10 | yes |
| 5.0 | 30.293 | 1.89 | −0.388 | 0.09 | 5.549 | 34.43 | −43.59 | −201.70 | −398.90 | yes |
| 7.0 | 30.870 | 3.49 | −0.496 | 0.08 | 5.518 | 34.23 | −45.23 | −204.96 | −403.78 | yes |
| 9.5 | 31.591 | 5.97 | −0.600 | 0.06 | 5.482 | 34.01 | −47.31 | −209.07 | −409.91 | yes |

Modes that are imaginary or under 0.1 THz are left out of the sums, and take their entropy with them. So the fit uses the longest run of volumes round the static one in which a real lowest mode keeps a third of its frequency, the share that is left out changes by under 0.05%, the cell relaxed, and the results lie on smooth curves.

The static energy is fitted by a third-order Birch–Murnaghan curve, which gives the calculated pressures within 0.01 GPa, and the phonons' free energy by a parabola, which misses it at 300 K by at most 0.018 meV per atom. Their sum F is least at the equilibrium volume. There B = V·∂²F/∂V², α = (∂s/∂V)/B with s the entropy, and Cp = Cv + T·V·B·α².

| T (K) | Volume (Å³/atom) | B (GPa) | α volume (10⁻⁶/K) | The same to first order | Cp (J/(K mol of atoms)) |
| --- | --- | --- | --- | --- | --- |
| 0 | 29.0644 | 9.5 | 0.0 | 0.0 | 0.000 |
| 50 | 29.1805 | 9.1 | 137.9 | 127.9 | 11.775 |
| 75 | 29.2883 | 8.8 | 155.9 | 140.2 | 14.625 |
| 100 | 29.4070 | 8.5 | 167.7 | 145.6 | 16.540 |
| 125 | 29.5347 | 8.1 | 178.0 | 148.8 | 18.081 |
| 150 | 29.6699 | 7.8 | 187.9 | 150.8 | 19.401 |
| 200 | 29.9660 | 7.1 | 209.0 | 153.5 | 21.544 |
| 250 | 30.2986 | 6.4 | 233.9 | 155.1 | 23.217 |
| 300 | 30.6785 | 5.7 | 265.9 | 156.1 | 24.647 |
| 350 | 31.1214 | 4.8 | 309.9 | 156.8 | 26.053 |

By 400 K the least free energy has left the volumes in the fit, and no value is given.

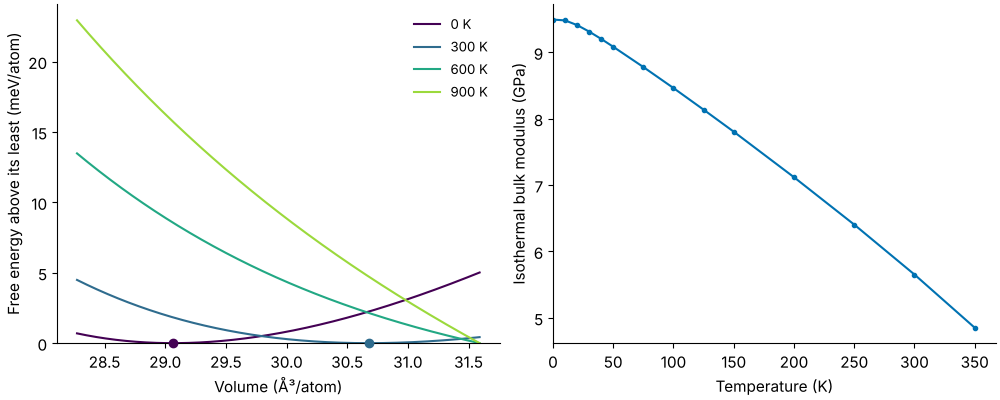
The fitted quasi-harmonic free energy of S63 against volume, each curve measured from its own lowest value, with a dot on each minimum that lies inside the range (left). The bulk modulus is the curvature at the minimum (right).

#### Error bars

The first-order calculation was repeated with a supercell of 704 atoms, a mesh of 10×4×2 and strains of ±1.0%. Its lowest mode is 0.20 THz. At 300 K the two runs give the following.

| Run | α along a (10⁻⁶/K) | along b | along c | α volume | γ = αBV/Cv | Static B (GPa) | Cp (J/(K mol of atoms)) | Entropy (J/(K mol of atoms)) |
| --- | --- | --- | --- | --- | --- | --- | --- | --- |
| Main | 29.08 | 53.68 | 70.53 | 156.09 | 1.19 | 9.79 | 23.64 | 40.57 |
| Repeated | 28.93 | 54.39 | 69.50 | 155.51 | 1.18 | 9.80 | 23.63 | 40.57 |

The fit over volume was repeated without an outer volume.

| Fit | B (GPa) | α volume (10⁻⁶/K) |
| --- | --- | --- |
| All volumes | 5.65 | 265.86 |
| Without the smallest | 5.69 | 263.68 |
| Without the largest | 5.66 | 266.40 |

| Value | Source | Arithmetic | Change |
| --- | --- | --- | --- |
| Volume expansion, first order (10⁻⁶/K) | supercell, mesh and strain | 155.51 − 156.09 | −0.58 |
| Volume expansion, first order (10⁻⁶/K) | the two theories | 265.86 − 156.09 | 109.77 |
| Volume expansion, quasi-harmonic over volume (10⁻⁶/K) | the two theories | 156.09 − 265.86 | −109.77 |
| Volume expansion, quasi-harmonic over volume (10⁻⁶/K) | the fit's range | 263.68 − 265.86 | −2.18 |
| Grüneisen parameter, αBV/Cv | supercell, mesh and strain | 1.18 − 1.19 | −0.01 |
| Grüneisen parameter, αBV/Cv | the two theories | 109.77 × 0.0076, which is BV/Cv in 10⁶ K | 0.83 |
| Cp (J/(K mol of atoms)) | supercell, mesh and strain | 23.63 − 23.64 | −0.01 |
| Cp (J/(K mol of atoms)) | the expansion's bar | 2 × 109.77/156.09 × 1.25, which is Cp − Cv | 1.76 |
| Vibrational entropy (J/(K mol of atoms)) | supercell, mesh and strain | 40.57 − 40.57 | 0.00 |
| Static bulk modulus (GPa) | supercell, mesh and strain | 9.80 − 9.79 | 0.01 |
| Bulk modulus, quasi-harmonic over volume (GPa) | the fit's range | 5.69 − 5.65 | 0.04 |

A value's bar is the root of the sum of the squares of its changes, and at least one in the last place that is printed.

### The polymorph's values

| At 300 K | Value | Error bar | The bar covers |
| --- | --- | --- | --- |
| Volume expansion, first order (10⁻⁶/K) | 156.1 | ±109.8 | supercell, mesh and strain; the two theories |
| Volume expansion, quasi-harmonic over volume (10⁻⁶/K) | 265.9 | ±109.8 | the two theories; the fit's range |
| Grüneisen parameter, αBV/Cv | 1.19 | ±0.83 | supercell, mesh and strain; the two theories |
| Cp (J/(K mol of atoms)) | 23.64 | ±1.76 | supercell, mesh and strain; the expansion's bar |
| Vibrational entropy (J/(K mol of atoms)) | 40.57 | ±0.01 | supercell, mesh and strain |
| Static bulk modulus (GPa) | 9.8 | ±0.1 | supercell, mesh and strain |
| Bulk modulus, quasi-harmonic over volume (GPa) | 5.7 | ±0.1 | the fit's range |
| Cp (J/(g K)) | 0.367 | ±0.027 | supercell, mesh and strain; the expansion's bar |
| Debye temperature of the hot limit, from the mean square frequency (K) | 481 | not calculated | nothing |

The linear expansion of S63 at 300 K, to first order and in 10⁻⁶/K, is:

| Run | Along a | Along b | Along c | Least principal value | Middle | Greatest |
| --- | --- | --- | --- | --- | --- | --- |
| Main | 29.1 | 53.7 | 70.5 | 29.0 | 45.8 | 81.3 |
| Repeated with other settings | 28.9 | 54.4 | 69.5 | 28.9 | 46.5 | 80.1 |

As a test, six supercells were drawn from the harmonic phonons' own distribution of displacements, with zero-point motion. This is the rms force that the harmonic constants miss in them, as a share of the whole, at the first of 100, 300 and 600 K where it passes 40%. The test's supercell is smaller than the phonons', and has harmonic constants of its own. A large share need not shift an element's mean frequency much.

| T (K) | All atoms of S63 | Be | V | Br |
| --- | --- | --- | --- | --- |
| 600 | 46% | 36% | 47% | 50% |

No bar covers anharmonicity beyond the quasi-harmonic level or the functional's error. The potential has no spins, so magnetic order, its heat capacity and its coupling to the lattice are left out. In S63 46% of the rms force at 600 K isn't harmonic, so its values at that temperature and above are rough. No separate long-range electric term is added to the phonons, so the splitting of longitudinal from transverse optical modes is missing at Γ and rough near it. Values above room temperature assume that the phase survives.

## Thermal conductivity of the lattice of polymorph S63

The phonons here are calculated in the learned interatomic potential that was used for the structure search.

Phonons carry heat in two ways. Each mode travels as a particle until it is scattered, which gives κ = Σ c·v·v·τ/V from its heat capacity c, group velocity v and lifetime τ. Where branches lie closer together than their widths, heat also passes between them like a wave. That second part, the coherence, comes from the terms of the Green–Kubo formula that join two different branches at one wave vector, each weighted by a Lorentzian of their difference in frequency with the sum of their widths. It is negligible in simple crystals, but its share grows with temperature, and it can dominate in large or soft cells. Both need the modes' widths, and so the cubic part of the energy.

### Polymorph S63

The structure (44 atoms in the primitive cell) is at rest in the potential, and its harmonic constants come from a supercell of 1452 atoms.

#### How anharmonic it is

Six supercells were drawn at each temperature from the harmonic phonons' own distribution of displacements, with zero-point motion and without modes under 0.3 THz. The measure is the rms of the force that the harmonic constants miss, over the rms of the whole force. The test's supercell is smaller than the phonons', and has harmonic constants of its own. Perturbation theory is taken here to be rough where that passes 0.4.

| T (K) | All atoms | Be | V | Br |
| --- | --- | --- | --- | --- |
| 100 | 0.229 | 0.245 | 0.177 | 0.243 |
| 300 | 0.336 | 0.305 | 0.331 | 0.352 |
| 600 | 0.465 | 0.357 | 0.471 | 0.496 |

#### Third-order force constants

Each atom of the primitive cell was moved by ±0.03 Å along each axis, together with each atom within 6.40 Å of it, in a supercell of 176 atoms. That took 51,480 supercells. From the force F on a third atom, Φ = −[F(+,+) − F(+,−) − F(−,+) + F(−,−)]/(4h²), where h is the step. The constants were kept for the 22,754 ordered sets of three atoms, the first in the primitive cell, that all lie within that range of one another. They should not depend on the order of the three, and averaging over the orders changed them by 0.42%. They should also sum to zero over any one atom, since moving the whole crystal costs nothing. The cut-off breaks that rule slightly, and restoring it changed them by 0.83%.

#### Widths

A mode decays into two others, or merges with one, at a rate given by the golden rule, and its width is that rate over 2π. The sum runs over a mesh of 108 wave vectors, of which 55 are distinct, with tetrahedra for the conservation of energy. Natural isotopes add a width that doesn't depend on temperature. Widths here are full widths in THz, and a lifetime is τ = 1/(2π × width). These are the optical modes at Γ. The rule fails for a mode that is wider than its frequency, and overstates the isotopes' width in a flat branch. No separate long-range electric term is added to the phonons, so the splitting of longitudinal from transverse optical modes is missing at Γ and rough near it.

| Mode | THz | Width at 100 K | 300 K | 600 K | From isotopes | Lifetime at 300 K (ps) |
| --- | --- | --- | --- | --- | --- | --- |
| 4 | 0.52 | 0.0181 | 0.0566 | 0.1137 | 0.0000 | 2.81 |
| 5 | 0.54 | 0.0112 | 0.0348 | 0.0699 | 0.0000 | 4.57 |
| 6 | 0.54 | 0.0090 | 0.0278 | 0.0557 | 0.0000 | 5.73 |
| 7 | 0.57 | 0.0093 | 0.0289 | 0.0580 | 0.0000 | 5.50 |
| 8 | 0.73 | 0.0109 | 0.0340 | 0.0682 | 0.0000 | 4.68 |
| 9 | 0.78 | 0.0065 | 0.0201 | 0.0403 | 0.0000 | 7.90 |
| 10 | 0.80 | 0.0178 | 0.0555 | 0.1115 | 0.0000 | 2.86 |
| 11 | 0.81 | 0.0161 | 0.0502 | 0.1007 | 0.0000 | 3.17 |
| 12 | 0.83 | 0.0292 | 0.0910 | 0.1826 | 0.0000 | 1.75 |
| 13 | 0.86 | 0.0269 | 0.0837 | 0.1680 | 0.0001 | 1.90 |
| 14 | 0.88 | 0.0189 | 0.0588 | 0.1180 | 0.0001 | 2.70 |
| 15 | 0.90 | 0.0215 | 0.0670 | 0.1344 | 0.0001 | 2.37 |
| 16 | 0.92 | 0.0151 | 0.0472 | 0.0947 | 0.0001 | 3.37 |
| 17 | 0.93 | 0.0192 | 0.0598 | 0.1200 | 0.0001 | 2.66 |
| 18 | 0.98 | 0.0173 | 0.0543 | 0.1092 | 0.0001 | 2.92 |
| 19 | 1.00 | 0.0147 | 0.0459 | 0.0921 | 0.0001 | 3.46 |
| 20 | 1.03 | 0.0136 | 0.0423 | 0.0848 | 0.0001 | 3.76 |
| 21 | 1.04 | 0.0178 | 0.0556 | 0.1117 | 0.0001 | 2.86 |
| 22 | 1.16 | 0.0238 | 0.0740 | 0.1485 | 0.0002 | 2.14 |
| 23 | 1.17 | 0.0209 | 0.0652 | 0.1310 | 0.0002 | 2.43 |
| 24 | 1.18 | 0.0211 | 0.0659 | 0.1323 | 0.0002 | 2.41 |
| 25 | 1.21 | 0.0273 | 0.0856 | 0.1719 | 0.0002 | 1.85 |
| 26 | 1.26 | 0.0329 | 0.1026 | 0.2060 | 0.0003 | 1.55 |
| 27 | 1.29 | 0.0219 | 0.0679 | 0.1362 | 0.0002 | 2.34 |
| 28 | 1.34 | 0.0234 | 0.0725 | 0.1455 | 0.0003 | 2.19 |
| 29 | 1.38 | 0.0415 | 0.1284 | 0.2576 | 0.0004 | 1.24 |
| 30 | 1.40 | 0.0243 | 0.0756 | 0.1517 | 0.0003 | 2.10 |
| 31 | 1.42 | 0.0256 | 0.0797 | 0.1599 | 0.0002 | 1.99 |
| 32 | 1.44 | 0.0273 | 0.0845 | 0.1696 | 0.0003 | 1.88 |
| 33 | 1.47 | 0.0300 | 0.0929 | 0.1863 | 0.0003 | 1.71 |
| 34 | 1.49 | 0.0258 | 0.0798 | 0.1600 | 0.0002 | 1.99 |
| 35 | 1.51 | 0.0317 | 0.0979 | 0.1963 | 0.0004 | 1.62 |
| 36 | 1.52 | 0.0296 | 0.0912 | 0.1829 | 0.0007 | 1.73 |
| 37 | 1.55 | 0.0524 | 0.1608 | 0.3224 | 0.0004 | 0.987 |
| 38 | 1.58 | 0.0355 | 0.1090 | 0.2184 | 0.0005 | 1.45 |
| 39 | 1.60 | 0.0619 | 0.1891 | 0.3788 | 0.0003 | 0.840 |
| 40 | 1.62 | 0.0857 | 0.2618 | 0.5246 | 0.0003 | 0.607 |
| 41 | 1.67 | 0.1345 | 0.4092 | 0.8195 | 0.0004 | 0.389 |
| 42 | 1.84 | 0.0737 | 0.2218 | 0.4437 | 0.0011 | 0.714 |
| 43 | 1.88 | 0.0549 | 0.1658 | 0.3319 | 0.0011 | 0.954 |
| 44 | 2.02 | 0.0845 | 0.2515 | 0.5027 | 0.0001 | 0.633 |
| 45 | 2.25 | 0.3655 | 1.0762 | 2.1487 | 0.0036 | 0.147 |
| 46 | 2.38 | 0.0291 | 0.0854 | 0.1706 | 0.0010 | 1.84 |
| 47 | 2.40 | 0.0317 | 0.0931 | 0.1857 | 0.0044 | 1.63 |
| 48 | 2.43 | 0.1081 | 0.3172 | 0.6330 | 0.0021 | 0.498 |
| 49 | 2.44 | 0.1885 | 0.5528 | 1.1032 | 0.0035 | 0.286 |
| 50 | 2.45 | 0.0502 | 0.1471 | 0.2936 | 0.0035 | 1.06 |
| 51 | 2.47 | 0.0395 | 0.1160 | 0.2316 | 0.0051 | 1.31 |
| 52 | 2.49 | 0.1202 | 0.3523 | 0.7031 | 0.0024 | 0.449 |
| 53 | 2.50 | 0.0523 | 0.1532 | 0.3058 | 0.0017 | 1.03 |
| 54 | 2.52 | 0.0591 | 0.1730 | 0.3452 | 0.0061 | 0.889 |
| 55 | 2.54 | 0.0579 | 0.1695 | 0.3382 | 0.0062 | 0.906 |
| 56 | 2.56 | 0.1328 | 0.3883 | 0.7747 | 0.0027 | 0.407 |
| 57 | 2.68 | 0.0269 | 0.0804 | 0.1608 | 0.0015 | 1.94 |
| 58 | 2.68 | 0.0377 | 0.1119 | 0.2236 | 0.0006 | 1.41 |
| 59 | 2.80 | 0.0392 | 0.1163 | 0.2325 | 0.0010 | 1.36 |
| 60 | 2.81 | 0.0371 | 0.1103 | 0.2205 | 0.0004 | 1.44 |
| 61 | 2.84 | 0.0328 | 0.0960 | 0.1915 | 0.0064 | 1.55 |
| 62 | 2.87 | 0.0492 | 0.1436 | 0.2864 | 0.0034 | 1.08 |
| 63 | 2.90 | 0.0618 | 0.1795 | 0.3579 | 0.0045 | 0.865 |
| 64 | 2.92 | 0.0540 | 0.1570 | 0.3130 | 0.0027 | 0.997 |
| 65 | 3.08 | 0.0185 | 0.0564 | 0.1138 | 0.0005 | 2.80 |
| 66 | 3.11 | 0.0212 | 0.0642 | 0.1291 | 0.0004 | 2.46 |
| 67 | 3.13 | 0.0229 | 0.0693 | 0.1393 | 0.0004 | 2.28 |
| 68 | 3.17 | 0.0309 | 0.0938 | 0.1887 | 0.0002 | 1.69 |
| 69 | 3.19 | 0.0233 | 0.0719 | 0.1452 | 0.0002 | 2.21 |
| 70 | 3.22 | 0.0152 | 0.0470 | 0.0950 | 0.0001 | 3.38 |
| 71 | 3.23 | 0.0065 | 0.0204 | 0.0411 | 0.0001 | 7.78 |
| 72 | 3.25 | 0.0268 | 0.0815 | 0.1642 | 0.0000 | 1.95 |
| 73 | 3.25 | 0.0271 | 0.0817 | 0.1647 | 0.0001 | 1.94 |
| 74 | 3.27 | 0.0055 | 0.0176 | 0.0357 | 0.0001 | 8.98 |
| 75 | 3.28 | 0.0075 | 0.0233 | 0.0471 | 0.0002 | 6.75 |
| 76 | 3.29 | 0.0062 | 0.0193 | 0.0391 | 0.0003 | 8.11 |
| 77 | 3.30 | 0.0054 | 0.0169 | 0.0342 | 0.0005 | 9.16 |
| 78 | 3.35 | 0.0067 | 0.0207 | 0.0418 | 0.0007 | 7.41 |
| 79 | 3.35 | 0.0052 | 0.0163 | 0.0329 | 0.0009 | 9.26 |
| 80 | 3.39 | 0.0052 | 0.0165 | 0.0332 | 0.0011 | 9.06 |
| 81 | 5.11 | 0.0084 | 0.0238 | 0.0473 | 0.0012 | 6.37 |
| 82 | 5.12 | 0.0068 | 0.0193 | 0.0385 | 0.0005 | 8.03 |
| 83 | 5.12 | 0.0090 | 0.0254 | 0.0506 | 0.0001 | 6.23 |
| 84 | 5.12 | 0.0084 | 0.0238 | 0.0474 | 0.0002 | 6.62 |
| 85 | 5.20 | 0.0021 | 0.0264 | 0.0722 | 0.0002 | 5.99 |
| 86 | 5.20 | 0.0020 | 0.0263 | 0.0720 | 0.0004 | 5.96 |
| 87 | 5.21 | 0.0020 | 0.0248 | 0.0677 | 0.0010 | 6.16 |
| 88 | 5.24 | 0.0021 | 0.0232 | 0.0627 | 0.0016 | 6.41 |
| 89 | 6.15 | 0.0047 | 0.0123 | 0.0243 | 0.0279 | 3.96 |
| 90 | 6.15 | 0.0050 | 0.0132 | 0.0260 | 0.0306 | 3.63 |
| 91 | 6.15 | 0.0055 | 0.0145 | 0.0287 | 0.0131 | 5.76 |
| 92 | 6.17 | 0.0073 | 0.0192 | 0.0379 | 0.0000 | 8.28 |
| 93 | 6.76 | 0.0002 | 0.0006 | 0.0011 | 0.0338 | 4.63 |
| 94 | 6.78 | 0.0003 | 0.0007 | 0.0014 | 0.0272 | 5.71 |
| 95 | 6.81 | 0.0002 | 0.0006 | 0.0011 | 0.0127 | 12.0 |
| 96 | 6.98 | 0.0001 | 0.0004 | 0.0007 | 0.0000 | 425 |
| 97 | 10.74 | 0.0152 | 0.0502 | 0.1016 | 0.0000 | 3.17 |
| 98 | 10.79 | 0.0109 | 0.0357 | 0.0722 | 0.0018 | 4.25 |
| 99 | 10.93 | 0.0096 | 0.0315 | 0.0638 | 0.0005 | 4.97 |
| 100 | 10.97 | 0.0053 | 0.0176 | 0.0357 | 0.0035 | 7.56 |
| 101 | 11.06 | 0.0057 | 0.0187 | 0.0378 | 0.0041 | 6.99 |
| 102 | 11.16 | 0.0099 | 0.0318 | 0.0642 | 0.0008 | 4.88 |
| 103 | 11.43 | 0.0134 | 0.0379 | 0.0752 | 0.0019 | 4.00 |
| 104 | 11.48 | 0.0122 | 0.0344 | 0.0682 | 0.0000 | 4.63 |
| 105 | 11.72 | 0.0049 | 0.0137 | 0.0272 | 0.0020 | 10.1 |
| 106 | 11.75 | 0.0039 | 0.0109 | 0.0218 | 0.0015 | 12.8 |
| 107 | 11.80 | 0.0055 | 0.0157 | 0.0312 | 0.0024 | 8.82 |
| 108 | 11.82 | 0.0348 | 0.2140 | 0.4719 | 0.0000 | 0.743 |
| 109 | 11.84 | 0.0343 | 0.2113 | 0.4660 | 0.0001 | 0.753 |
| 110 | 11.84 | 0.0350 | 0.2154 | 0.4749 | 0.0001 | 0.739 |
| 111 | 11.84 | 0.0356 | 0.2193 | 0.4837 | 0.0001 | 0.725 |
| 112 | 11.90 | 0.0311 | 0.1911 | 0.4215 | 0.0001 | 0.832 |
| 113 | 11.91 | 0.0314 | 0.1919 | 0.4231 | 0.0001 | 0.829 |
| 114 | 11.92 | 0.0317 | 0.1950 | 0.4304 | 0.0001 | 0.816 |
| 115 | 11.92 | 0.0315 | 0.1940 | 0.4281 | 0.0002 | 0.820 |
| 116 | 11.97 | 0.0112 | 0.0306 | 0.0606 | 0.0057 | 4.38 |
| 117 | 13.35 | 0.0497 | 0.3182 | 0.7182 | 0.0000 | 0.500 |
| 118 | 13.37 | 0.0538 | 0.3452 | 0.7787 | 0.0000 | 0.461 |
| 119 | 13.37 | 0.0555 | 0.3522 | 0.7938 | 0.0000 | 0.452 |
| 120 | 13.37 | 0.0518 | 0.3224 | 0.7254 | 0.0000 | 0.494 |
| 121 | 15.86 | 0.2014 | 0.4524 | 0.8701 | 0.0004 | 0.352 |
| 122 | 15.90 | 0.1643 | 0.3787 | 0.7321 | 0.0003 | 0.420 |
| 123 | 16.12 | 0.0209 | 0.0553 | 0.1092 | 0.0006 | 2.85 |
| 124 | 16.19 | 0.5482 | 1.0753 | 2.0111 | 0.0002 | 0.148 |
| 125 | 16.25 | 0.7168 | 1.4031 | 2.6226 | 0.0002 | 0.113 |
| 126 | 16.75 | 0.3871 | 0.7244 | 1.3425 | 0.0001 | 0.220 |
| 127 | 16.92 | 0.1668 | 0.3220 | 0.6003 | 0.0001 | 0.494 |
| 128 | 16.94 | 0.1485 | 0.2946 | 0.5522 | 0.0001 | 0.540 |
| 129 | 18.59 | 0.3116 | 0.5542 | 1.0111 | 0.0000 | 0.287 |
| 130 | 18.71 | 0.3256 | 0.5762 | 1.0501 | 0.0000 | 0.276 |
| 131 | 18.80 | 0.3080 | 0.5465 | 0.9961 | 0.0000 | 0.291 |
| 132 | 18.88 | 0.2965 | 0.5280 | 0.9629 | 0.0000 | 0.301 |

Over the whole mesh at 300 K, with the branches numbered by frequency and the means weighted by heat capacity:

| Branch | Mean THz | Heat capacity (kJ/(m³ K)) | Mean speed (km/s) | Mean width (THz) | Particle conductivity (mW/(m K)) |
| --- | --- | --- | --- | --- | --- |
| 1 | 0.55 | 10.8 | 0.844 | 0.0570 | 22.2 |
| 2 | 0.62 | 10.8 | 0.803 | 0.0553 | 16.7 |
| 3 | 0.69 | 10.8 | 0.699 | 0.0731 | 9.6 |
| 4 | 0.74 | 10.9 | 0.643 | 0.0546 | 7.2 |
| 5 | 0.78 | 10.9 | 0.613 | 0.0578 | 6.3 |
| 6 | 0.82 | 10.9 | 0.542 | 0.0561 | 4.6 |
| 7 | 0.86 | 10.9 | 0.566 | 0.0515 | 5.2 |
| 8 | 0.89 | 10.9 | 0.513 | 0.0611 | 3.4 |
| 9 | 0.92 | 10.9 | 0.486 | 0.0568 | 4.1 |
| 10 | 0.95 | 10.9 | 0.457 | 0.0583 | 3.4 |
| 11 | 0.97 | 10.9 | 0.441 | 0.0597 | 3.1 |
| 12 | 1.00 | 10.9 | 0.416 | 0.0621 | 2.6 |
| 13 | 1.02 | 10.9 | 0.430 | 0.0615 | 3.7 |
| 14 | 1.05 | 10.9 | 0.423 | 0.0596 | 3.6 |
| 15 | 1.08 | 10.8 | 0.410 | 0.0616 | 5.5 |
| 16 | 1.10 | 10.8 | 0.455 | 0.0648 | 6.2 |
| 17 | 1.13 | 10.8 | 0.458 | 0.0651 | 6.1 |
| 18 | 1.15 | 10.8 | 0.470 | 0.0659 | 6.0 |
| 19 | 1.17 | 10.8 | 0.509 | 0.0685 | 7.7 |
| 20 | 1.20 | 10.8 | 0.456 | 0.0684 | 6.1 |
| 21 | 1.22 | 10.8 | 0.317 | 0.0722 | 1.5 |
| 22 | 1.24 | 10.8 | 0.267 | 0.0785 | 0.9 |
| 23 | 1.27 | 10.8 | 0.213 | 0.0789 | 0.5 |
| 24 | 1.29 | 10.8 | 0.187 | 0.0908 | 0.4 |
| 25 | 1.32 | 10.8 | 0.202 | 0.0856 | 0.4 |
| 26 | 1.35 | 10.8 | 0.202 | 0.1067 | 0.5 |
| 27 | 1.38 | 10.8 | 0.190 | 0.1109 | 0.3 |
| 28 | 1.40 | 10.8 | 0.194 | 0.1004 | 0.3 |
| 29 | 1.43 | 10.8 | 0.143 | 0.1220 | 0.1 |
| 30 | 1.46 | 10.8 | 0.140 | 0.1312 | 0.1 |
| 31 | 1.48 | 10.8 | 0.176 | 0.1161 | 0.2 |
| 32 | 1.51 | 10.8 | 0.222 | 0.1580 | 0.3 |
| 33 | 1.54 | 10.8 | 0.199 | 0.1900 | 0.3 |
| 34 | 1.58 | 10.8 | 0.297 | 0.1461 | 1.8 |
| 35 | 1.61 | 10.8 | 0.731 | 0.1305 | 10.6 |
| 36 | 1.64 | 10.8 | 0.753 | 0.1297 | 12.5 |
| 37 | 1.70 | 10.8 | 0.938 | 0.1139 | 19.6 |
| 38 | 1.73 | 10.8 | 0.917 | 0.1074 | 16.5 |
| 39 | 1.78 | 10.8 | 0.713 | 0.1309 | 4.8 |
| 40 | 1.80 | 10.8 | 0.605 | 0.1267 | 2.9 |
| 41 | 1.90 | 10.8 | 0.311 | 0.4940 | 0.4 |
| 42 | 1.98 | 10.8 | 0.305 | 0.2216 | 0.5 |
| 43 | 2.02 | 10.8 | 0.473 | 0.1667 | 2.1 |
| 44 | 2.08 | 10.8 | 0.565 | 0.1851 | 6.3 |
| 45 | 2.23 | 10.8 | 0.502 | 0.7203 | 7.3 |
| 46 | 2.30 | 10.8 | 0.438 | 0.2780 | 3.6 |
| 47 | 2.32 | 10.8 | 0.536 | 0.1769 | 6.5 |
| 48 | 2.34 | 10.8 | 0.216 | 0.1902 | 0.6 |
| 49 | 2.35 | 10.7 | 0.204 | 0.1705 | 0.7 |
| 50 | 2.37 | 10.7 | 0.190 | 0.1734 | 0.7 |
| 51 | 2.38 | 10.7 | 0.249 | 0.1391 | 0.8 |
| 52 | 2.40 | 10.7 | 0.286 | 0.1559 | 0.7 |
| 53 | 2.42 | 10.7 | 0.365 | 0.1391 | 1.6 |
| 54 | 2.43 | 10.7 | 0.389 | 0.1618 | 1.3 |
| 55 | 2.46 | 10.7 | 0.465 | 0.1542 | 1.8 |
| 56 | 2.48 | 10.7 | 0.478 | 0.1795 | 1.7 |
| 57 | 2.53 | 10.7 | 0.220 | 0.1168 | 0.4 |
| 58 | 2.54 | 10.7 | 0.367 | 0.1016 | 1.8 |
| 59 | 2.59 | 10.7 | 0.320 | 0.1231 | 1.3 |
| 60 | 2.60 | 10.7 | 0.403 | 0.1091 | 2.1 |
| 61 | 2.64 | 10.7 | 0.383 | 0.1070 | 3.3 |
| 62 | 2.66 | 10.7 | 0.420 | 0.1154 | 3.0 |
| 63 | 2.68 | 10.7 | 0.498 | 0.1146 | 5.1 |
| 64 | 2.70 | 10.7 | 0.588 | 0.1198 | 6.6 |
| 65 | 2.78 | 10.7 | 0.566 | 0.1047 | 5.6 |
| 66 | 2.80 | 10.7 | 0.595 | 0.1071 | 4.9 |
| 67 | 2.82 | 10.7 | 0.474 | 0.1186 | 1.3 |
| 68 | 2.84 | 10.7 | 0.855 | 0.0985 | 8.2 |
| 69 | 2.92 | 10.7 | 0.867 | 0.0924 | 22.5 |
| 70 | 2.94 | 10.7 | 0.850 | 0.0983 | 21.0 |
| 71 | 2.96 | 10.7 | 0.869 | 0.1015 | 20.6 |
| 72 | 2.97 | 10.7 | 0.947 | 0.1036 | 28.5 |
| 73 | 3.57 | 10.6 | 1.229 | 0.0297 | 44.4 |
| 74 | 3.59 | 10.6 | 1.206 | 0.0263 | 42.0 |
| 75 | 3.60 | 10.6 | 1.201 | 0.0257 | 41.2 |
| 76 | 3.62 | 10.6 | 1.195 | 0.0267 | 39.2 |
| 77 | 3.72 | 10.6 | 0.636 | 0.0262 | 10.7 |
| 78 | 3.74 | 10.6 | 0.605 | 0.0267 | 9.7 |
| 79 | 3.75 | 10.6 | 0.612 | 0.0267 | 10.2 |
| 80 | 3.76 | 10.6 | 0.624 | 0.0324 | 8.9 |
| 81 | 4.40 | 10.4 | 1.402 | 0.0702 | 17.2 |
| 82 | 4.40 | 10.4 | 1.386 | 0.0721 | 16.6 |
| 83 | 4.41 | 10.4 | 1.391 | 0.0750 | 16.1 |
| 84 | 4.43 | 10.4 | 1.363 | 0.0711 | 16.5 |
| 85 | 5.63 | 10.2 | 0.720 | 0.0179 | 25.7 |
| 86 | 5.63 | 10.2 | 0.720 | 0.0181 | 26.2 |
| 87 | 5.64 | 10.2 | 0.719 | 0.0187 | 26.2 |
| 88 | 5.64 | 10.2 | 0.716 | 0.0239 | 26.0 |
| 89 | 6.09 | 10.1 | 0.209 | 0.0331 | 1.5 |
| 90 | 6.09 | 10.1 | 0.210 | 0.0343 | 1.4 |
| 91 | 6.09 | 10.1 | 0.214 | 0.0339 | 1.2 |
| 92 | 6.10 | 10.1 | 0.229 | 0.0454 | 1.2 |
| 93 | 6.73 | 9.9 | 0.086 | 0.0276 | 0.2 |
| 94 | 6.75 | 9.9 | 0.106 | 0.0286 | 0.3 |
| 95 | 6.77 | 9.9 | 0.115 | 0.0197 | 0.6 |
| 96 | 6.82 | 9.9 | 0.212 | 0.0294 | 8.7 |
| 97 | 10.80 | 8.5 | 0.188 | 0.0374 | 0.6 |
| 98 | 10.88 | 8.5 | 0.153 | 0.0307 | 0.6 |
| 99 | 10.95 | 8.5 | 0.159 | 0.0239 | 0.7 |
| 100 | 11.02 | 8.4 | 0.211 | 0.0234 | 1.4 |
| 101 | 11.08 | 8.4 | 0.155 | 0.0212 | 0.6 |
| 102 | 11.20 | 8.4 | 0.282 | 0.0208 | 2.1 |
| 103 | 11.30 | 8.3 | 0.250 | 0.0219 | 1.5 |
| 104 | 11.40 | 8.3 | 0.247 | 0.0394 | 0.9 |
| 105 | 11.81 | 8.1 | 0.153 | 0.0304 | 1.1 |
| 106 | 11.88 | 8.1 | 0.239 | 0.0200 | 1.6 |
| 107 | 11.92 | 8.1 | 0.259 | 0.0333 | 1.3 |
| 108 | 11.98 | 8.1 | 0.329 | 0.1048 | 0.9 |
| 109 | 12.04 | 8.1 | 0.468 | 0.1782 | 0.7 |
| 110 | 12.04 | 8.1 | 0.462 | 0.1746 | 0.7 |
| 111 | 12.05 | 8.1 | 0.462 | 0.1738 | 0.7 |
| 112 | 12.07 | 8.0 | 0.390 | 0.1353 | 0.7 |
| 113 | 12.10 | 8.0 | 0.426 | 0.1608 | 0.6 |
| 114 | 12.11 | 8.0 | 0.432 | 0.1695 | 0.6 |
| 115 | 12.11 | 8.0 | 0.436 | 0.1705 | 0.6 |
| 116 | 12.12 | 8.0 | 0.448 | 0.1526 | 0.6 |
| 117 | 14.59 | 7.0 | 2.662 | 0.2106 | 19.9 |
| 118 | 14.63 | 7.0 | 2.718 | 0.2256 | 19.3 |
| 119 | 14.73 | 7.0 | 2.662 | 0.2649 | 20.6 |
| 120 | 15.00 | 6.9 | 2.712 | 0.2508 | 26.0 |
| 121 | 15.88 | 6.5 | 0.412 | 0.2831 | 0.8 |
| 122 | 15.94 | 6.5 | 0.297 | 0.3563 | 0.1 |
| 123 | 16.08 | 6.4 | 0.586 | 0.3726 | 0.7 |
| 124 | 16.14 | 6.4 | 0.455 | 0.4267 | 0.2 |
| 125 | 16.29 | 6.4 | 1.404 | 0.3966 | 9.3 |
| 126 | 16.49 | 6.3 | 1.353 | 0.4034 | 9.2 |
| 127 | 16.73 | 6.2 | 1.265 | 0.3475 | 7.2 |
| 128 | 16.89 | 6.1 | 1.314 | 0.3196 | 8.0 |
| 129 | 18.01 | 5.7 | 1.850 | 0.1634 | 12.9 |
| 130 | 18.09 | 5.6 | 1.943 | 0.1524 | 15.5 |
| 131 | 18.17 | 5.6 | 1.776 | 0.1494 | 12.7 |
| 132 | 18.35 | 5.5 | 1.583 | 0.2075 | 9.8 |

The heat capacity comes to 1.29 MJ/(m³ K), and the last column to 0.963 W/(m K). The mean mode moves at 0.58 km/s and has a width of 0.12 THz, against a mean spacing between branches of 18.88/132 = 0.14 THz. Weighted by the particle conductivity, the median speed is 1.84 km/s, the median lifetime 3.9 ps and the median mean free path 6.0 nm.

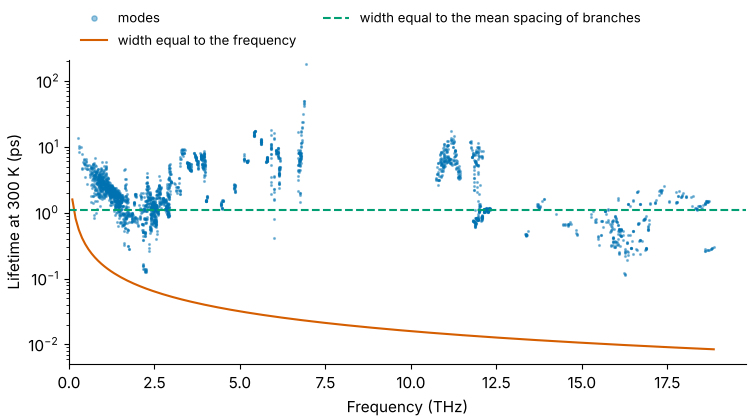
The lifetimes at 300 K of 2,500 modes of S63, picked at random from the mesh's distinct wave vectors. Modes below the dashed line overlap their neighbours, as do some above it where branches crowd. Below the solid line a mode would hardly oscillate, and none of those drawn lies there.

#### The conductivity

Conductivities are in W/(m K). x, y and z are the Cartesian axes in which the conventional cell's unit vectors are a = (−1.000, 0.000, 0.000), b = (0.000, 1.000, −0.001), c = (0.000, 0.089, −0.996).

| T (K) | xx | yy | zz | yz | xz | xy | Mean as particles | Mean between branches | Mean in total | Width ÷ frequency, capped at 100%, mean by heat capacity |
| --- | --- | --- | --- | --- | --- | --- | --- | --- | --- | --- |
| 50 | 6.335 | 0.765 | 0.652 | 0.039 | 0.002 | 0.009 | 2.423 | 0.161 | 2.584 | 1.1% |
| 100 | 5.825 | 0.445 | 0.372 | 0.024 | 0.000 | 0.005 | 2.003 | 0.211 | 2.214 | 1.9% |
| 150 | 4.728 | 0.365 | 0.291 | 0.019 | −0.001 | 0.003 | 1.579 | 0.215 | 1.795 | 2.6% |
| 200 | 3.962 | 0.327 | 0.251 | 0.016 | −0.001 | 0.003 | 1.300 | 0.213 | 1.513 | 3.3% |
| 300 | 3.020 | 0.281 | 0.210 | 0.012 | −0.001 | 0.002 | 0.963 | 0.207 | 1.170 | 4.7% |
| 400 | 2.450 | 0.251 | 0.188 | 0.010 | −0.001 | 0.001 | 0.762 | 0.200 | 0.963 | 6.0% |
| 500 | 2.067 | 0.229 | 0.174 | 0.008 | 0.000 | 0.001 | 0.629 | 0.194 | 0.823 | 7.5% |
| 600 | 1.793 | 0.213 | 0.165 | 0.007 | 0.000 | 0.001 | 0.534 | 0.189 | 0.724 | 8.9% |
| 750 | 1.505 | 0.196 | 0.155 | 0.006 | 0.000 | 0.001 | 0.435 | 0.184 | 0.619 | 10.8% |
| 900 | 1.305 | 0.185 | 0.149 | 0.005 | 0.000 | 0.001 | 0.367 | 0.179 | 0.546 | 12.9% |

At 300 K the principal values are 0.208, 0.283 and 3.02, and the terms between branches give 18% of the mean. From 300 to 600 K the mean goes as T to the power −0.69, where particles with a classical heat capacity would give −1. The value at 50 K hangs on few modes, and is the least sure.

With the heat capacity C, the mean conductivity gives the diffusivity κ/C, which sets how fast a change of temperature spreads, and the effusivity √(κC), which sets how much heat a surface takes up.

| T (K) | κ (W/(m K)) | C (MJ/(m³ K)) | Diffusivity (mm²/s) | Effusivity (W √s/(m² K)) |
| --- | --- | --- | --- | --- |
| 100 | 2.21 | 0.925 | 2.39 | 1430 |
| 300 | 1.17 | 1.29 | 0.908 | 1230 |
| 600 | 0.724 | 1.39 | 0.520 | 1000 |

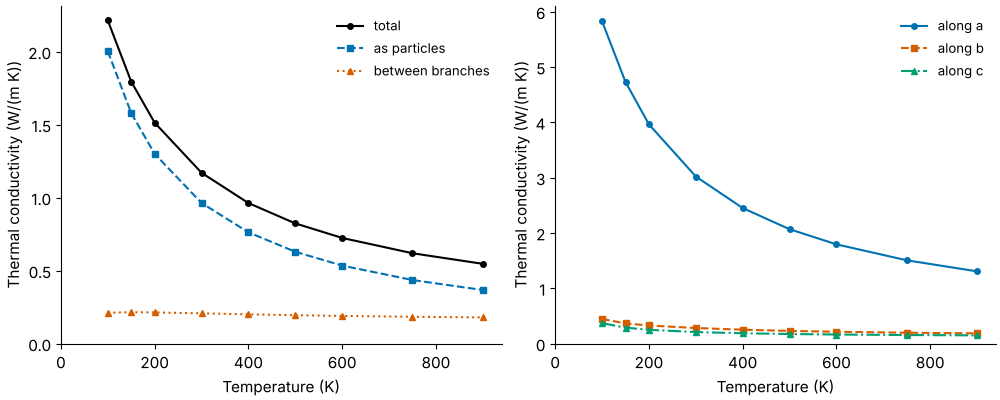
The lattice's thermal conductivity of S63, from the first run (on a mesh, with Lorentzian lines), as the mean over directions with its two parts (left), and in total along the conventional cell's axes (right).

#### Which phonons carry it

| Frequency (THz) | Particle conductivity at 300 K (mW/(m K)) |
| --- | --- |
| 0.00 to 0.94 | 86.9 |
| 0.94 to 1.89 | 115.9 |
| 1.89 to 2.83 | 69.1 |
| 2.83 to 3.78 | 299.6 |
| 3.78 to 4.72 | 59.8 |
| 4.72 to 5.67 | 109.7 |
| 5.67 to 6.61 | 21.2 |
| 6.61 to 7.56 | 9.8 |
| 7.56 to 8.50 | 0.0 |
| 8.50 to 9.44 | 0.0 |
| 9.44 to 10.39 | 0.0 |
| 10.39 to 11.33 | 7.2 |
| 11.33 to 12.28 | 11.3 |
| 12.28 to 13.22 | 0.2 |
| 13.22 to 14.17 | 31.1 |
| 14.17 to 15.11 | 36.8 |
| 15.11 to 16.05 | 18.9 |
| 16.05 to 17.00 | 26.4 |
| 17.00 to 17.94 | 44.5 |
| 17.94 to 18.89 | 14.8 |

| Mean free path up to (nm) | Share of the particle conductivity |
| --- | --- |
| 0.24 | 0.2% |
| 0.48 | 0.9% |
| 0.96 | 2.9% |
| 1.9 | 7.5% |
| 3.9 | 26.5% |
| 7.7 | 63.1% |
| 15 | 90.9% |
| 31 | 99.4% |

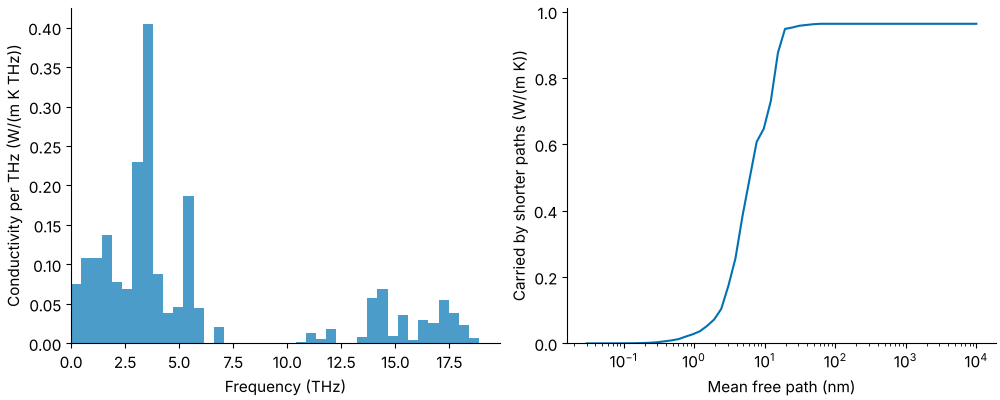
Which phonons of S63 carry the particle part of the conductivity at 300 K, by frequency (left) and accumulated over mean free path (right). Half of it comes from under 3.5 THz, and half from paths shorter than 6.0 nm.

Walls a distance L apart add a rate of about v/L to each mode. This is the mean conductivity with them, taking the terms between branches as unchanged, beside that of an isotopically pure crystal.

| T (K) | Large crystal | L = 10 nm | L = 30 nm | L = 100 nm | L = 1,000 nm | No isotopes |
| --- | --- | --- | --- | --- | --- | --- |
| 100 | 2.21 | 0.920 | 1.40 | 1.84 | 2.17 | 2.57 |
| 300 | 1.17 | 0.795 | 0.986 | 1.10 | 1.16 | 1.29 |
| 600 | 0.724 | 0.589 | 0.666 | 0.704 | 0.722 | 0.774 |

#### Convergence

At 300 K, as means over directions in W/(m K):

| Run | Wave vectors | Range of the constants (Å) | As particles | Between branches | Total |
| --- | --- | --- | --- | --- | --- |
| Main | 108 | 6.40 | 0.963 | 0.207 | 1.170 |
| Coarser mesh | 42 | 6.40 | 0.989 | 0.185 | 1.174 |
| Coarser mesh and shorter range | 42 | 5.25 | 0.928 | 0.184 | 1.112 |

The runs' differences give an error bar on the mean at 300 K. Where the finer mesh gives more, what a mesh misses is taken to go as its spacing.

| Source | Arithmetic | Change (W/(m K)) |
| --- | --- | --- |
| Mesh | 1.174 − 1.170 | 0.004 |
| Range of the constants | 1.112 − 1.174 | −0.062 |

The root of the sum of their squares is 0.062 W/(m K).

A finite mesh misses the longest sound waves, and relaxation times treat collisions that keep the crystal momentum as if they resisted the flow. Both tend to make the value too low, and leaving out four-phonon scattering and defects makes it too high.

### The polymorph's values

At 300 K the mean is 1.17 ± 0.06 W/(m K). That bar is the mean's alone, and covers the mesh and the range of the third-order constants, but those constants weren't tested against DFT for S63. It doesn't cover the harmonic supercell's size, four-phonon scattering, the shift of frequencies with temperature or defects, which may matter more.

At 300 K S63 conducts 3.02, 0.281 and 0.208 W/(m K) along its conventional axes a, b and c. Half of its particle part comes from mean free paths under 6.0 nm, and grains of 30 nm would bring the mean down to 0.986 W/(m K).

The formula for the coherence counts beating within one layer, chain or molecular unit as flow, even where no force joins that unit to the next. So it can overstate the conductivity across weak bonds, and with it the mean, which the bar doesn't cover. The potential has no spins, so magnetic order, its heat capacity and its coupling to the lattice are left out. In S63 46% of the rms force at 600 K isn't harmonic, so its values at that temperature and above are rough. No separate long-range electric term is added to the phonons, so the splitting of longitudinal from transverse optical modes is missing at Γ and rough near it. The values are for a perfect crystal, and assume that the phase survives at each temperature.

These are the first run's values, on a mesh. Those of the later run, with no mesh, replace them.

Further known sources of error: the mesh of k-points or wave vectors.

## Powder patterns and thermal motion of polymorph S63

DFT here is VASP in r²SCAN+rVV10.

The phonons here are calculated in the learned interatomic potential that was used for the structure search.

A powder pattern is how a laboratory would recognise the phase. The lines' places follow from the cell by Bragg's law, λ = 2d sin θ, and their strengths from the structure factor F = Σ f·exp(−2π² g·U·g)·exp(2πi g·r), summed over the atoms. Here g is the reciprocal vector of length 1/d, r an atom's place, U its tensor of mean square displacements, and f its scattering strength. For X-rays f starts at the atomic number and falls with sin θ/λ, and for neutrons it's a fixed length, which doesn't grow with the atomic number. Both come from standard tables for neutral, natural atoms. The wavelength is set to λ = 1.5406 Å (copper Kα₁) throughout.

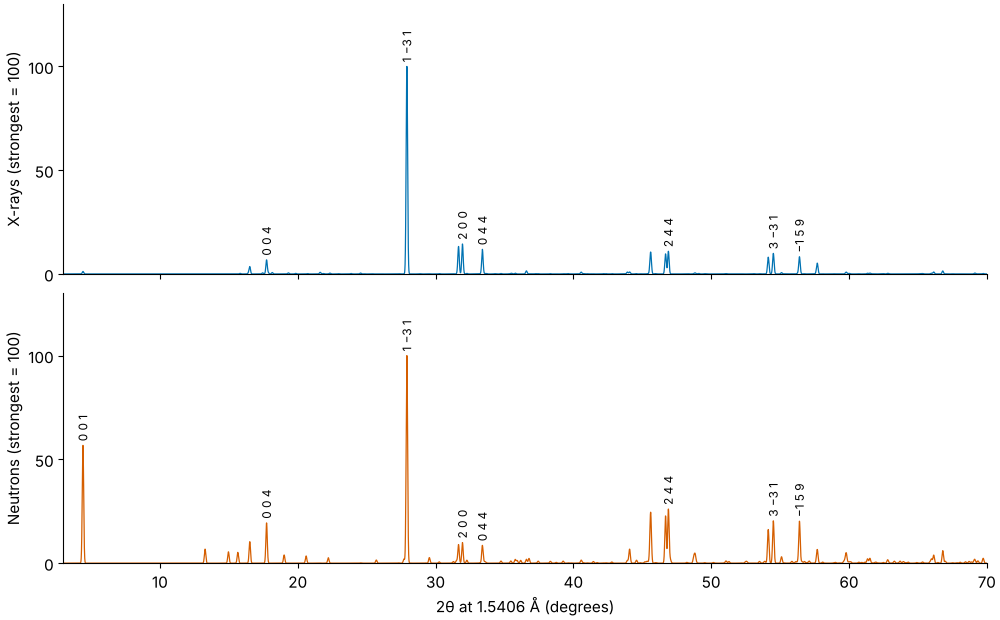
The calculated powder pattern of S63, for X-rays (top) and neutrons (bottom). Lines are given a full width of 0.12°, and some strong peaks are labelled, in the conventional cell of S63, by the reflection that adds the most at their top.

### Polymorph S63

DFT's static cell, in P1, has a = 5.542, b = 11.919 and c = 19.632 Å, with α = 84.9°, β = 90.0° and γ = 90.0°. The thermal strain comes from the learned potential's phonons in twelve strained cells. To first order it is the elastic compliance times Σ E·γ/V, where E is a mode's energy with its zero-point part, γ its Grüneisen tensor and V the volume. At 300 K that gives 1.00%, 1.64% and 2.14% along a, b and c. The cell then has a = 5.597, b = 12.115 and c = 20.052 Å, with α = 85.4°, β = 89.9° and γ = 90.0°, which is 4.9% larger in volume. The fractional coordinates are left as DFT's.

#### Thermal motion

An atom of mass m has U = Σ E·e·e*/(m·ω²), averaged over the mesh's wave vectors and summed over the branches, where E is a mode's energy with its zero-point part and e the atom's part of its eigenvector. These come from the learned potential's harmonic phonons, on a mesh of 14×6×4. A finite mesh misses a little of the longest waves' motion. At 300 K the distinct sites have the following, in Å², with B = 8π²U for the mean.

| Element and Wyckoff letter | x | y | z | Least U | Middle | Greatest | Mean U | B |
| --- | --- | --- | --- | --- | --- | --- | --- | --- |
| Be a | 0.5683 | 0.5007 | 0.0016 | 0.0181 | 0.0314 | 0.0330 | 0.0275 | 2.17 |
| Be a | 0.5718 | 0.7491 | 0.2493 | 0.0179 | 0.0315 | 0.0335 | 0.0276 | 2.18 |
| Be a | 0.0683 | 0.5004 | 0.0016 | 0.0181 | 0.0317 | 0.0328 | 0.0275 | 2.17 |
| Be a | 0.0717 | 0.7489 | 0.2490 | 0.0179 | 0.0309 | 0.0329 | 0.0272 | 2.15 |
| Be a | 0.0677 | 0.0010 | 0.0018 | 0.0181 | 0.0309 | 0.0330 | 0.0274 | 2.16 |
| Be a | 0.0638 | 0.2490 | 0.2488 | 0.0179 | 0.0306 | 0.0328 | 0.0271 | 2.14 |
| Be a | 0.5677 | 0.0006 | 0.0019 | 0.0181 | 0.0309 | 0.0326 | 0.0272 | 2.15 |
| Be a | 0.5637 | 0.2492 | 0.2490 | 0.0179 | 0.0311 | 0.0334 | 0.0275 | 2.17 |
| V a | 0.0536 | 0.2511 | 0.7510 | 0.0260 | 0.0277 | 0.0287 | 0.0275 | 2.17 |
| V a | 0.5756 | 0.0014 | 0.4981 | 0.0238 | 0.0269 | 0.0312 | 0.0273 | 2.15 |
| V a | 0.5449 | 0.7515 | 0.7522 | 0.0240 | 0.0271 | 0.0306 | 0.0272 | 2.15 |
| V a | 0.5611 | 0.5009 | 0.4991 | 0.0242 | 0.0266 | 0.0309 | 0.0272 | 2.15 |
| Br a | 0.2870 | 0.0965 | 0.7806 | 0.0280 | 0.0530 | 0.0555 | 0.0455 | 3.59 |
| Br a | 0.3174 | 0.8610 | 0.0285 | 0.0236 | 0.0261 | 0.0422 | 0.0306 | 2.42 |
| Br a | 0.8138 | 0.3895 | 0.2239 | 0.0234 | 0.0262 | 0.0424 | 0.0307 | 2.42 |
| Br a | 0.8184 | 0.1524 | 0.4683 | 0.0278 | 0.0428 | 0.0524 | 0.0410 | 3.24 |
| Br a | 0.3182 | 0.1405 | 0.9752 | 0.0233 | 0.0260 | 0.0451 | 0.0315 | 2.48 |
| Br a | 0.7817 | 0.9051 | 0.7237 | 0.0278 | 0.0441 | 0.0590 | 0.0436 | 3.44 |
| Br a | 0.3175 | 0.3499 | 0.5281 | 0.0274 | 0.0423 | 0.0578 | 0.0425 | 3.36 |
| Br a | 0.8141 | 0.1089 | 0.2740 | 0.0231 | 0.0263 | 0.0437 | 0.0310 | 2.45 |
| Br a | 0.8193 | 0.2809 | 0.8434 | 0.0287 | 0.0530 | 0.0545 | 0.0454 | 3.58 |
| Br a | 0.3327 | 0.0375 | 0.5876 | 0.0286 | 0.0441 | 0.0504 | 0.0410 | 3.24 |
| Br a | 0.3330 | 0.9646 | 0.4087 | 0.0290 | 0.0431 | 0.0519 | 0.0413 | 3.26 |
| Br a | 0.8240 | 0.2207 | 0.6579 | 0.0283 | 0.0516 | 0.0569 | 0.0456 | 3.60 |
| Br a | 0.3127 | 0.2796 | 0.3317 | 0.0223 | 0.0249 | 0.0463 | 0.0311 | 2.46 |
| Br a | 0.3183 | 0.5333 | 0.0842 | 0.0229 | 0.0254 | 0.0467 | 0.0317 | 2.50 |
| Br a | 0.8178 | 0.9684 | 0.9193 | 0.0225 | 0.0248 | 0.0463 | 0.0312 | 2.46 |
| Br a | 0.8211 | 0.7182 | 0.1662 | 0.0227 | 0.0252 | 0.0470 | 0.0316 | 2.50 |
| Br a | 0.7781 | 0.5963 | 0.7800 | 0.0272 | 0.0462 | 0.0559 | 0.0431 | 3.40 |
| Br a | 0.8180 | 0.3608 | 0.0282 | 0.0234 | 0.0261 | 0.0428 | 0.0307 | 2.43 |
| Br a | 0.3217 | 0.8893 | 0.2239 | 0.0234 | 0.0262 | 0.0426 | 0.0307 | 2.43 |
| Br a | 0.3181 | 0.6523 | 0.4702 | 0.0272 | 0.0432 | 0.0557 | 0.0420 | 3.32 |
| Br a | 0.8187 | 0.6402 | 0.9750 | 0.0231 | 0.0261 | 0.0460 | 0.0317 | 2.51 |
| Br a | 0.2851 | 0.4060 | 0.7212 | 0.0270 | 0.0546 | 0.0566 | 0.0461 | 3.64 |
| Br a | 0.8189 | 0.8509 | 0.5288 | 0.0270 | 0.0417 | 0.0592 | 0.0426 | 3.37 |
| Br a | 0.3215 | 0.6090 | 0.2746 | 0.0230 | 0.0263 | 0.0453 | 0.0315 | 2.49 |
| Br a | 0.3135 | 0.7804 | 0.8453 | 0.0278 | 0.0484 | 0.0541 | 0.0435 | 3.43 |
| Br a | 0.8028 | 0.5346 | 0.5892 | 0.0286 | 0.0444 | 0.0523 | 0.0418 | 3.30 |
| Br a | 0.8037 | 0.4659 | 0.4093 | 0.0289 | 0.0438 | 0.0517 | 0.0415 | 3.27 |
| Br a | 0.3085 | 0.7248 | 0.6599 | 0.0289 | 0.0440 | 0.0531 | 0.0420 | 3.32 |
| Br a | 0.8229 | 0.7799 | 0.3319 | 0.0223 | 0.0254 | 0.0463 | 0.0313 | 2.47 |
| Br a | 0.8177 | 0.0332 | 0.0844 | 0.0229 | 0.0247 | 0.0468 | 0.0315 | 2.49 |
| Br a | 0.3184 | 0.4679 | 0.9192 | 0.0226 | 0.0255 | 0.0457 | 0.0313 | 2.47 |
| Br a | 0.3144 | 0.2187 | 0.1659 | 0.0226 | 0.0248 | 0.0472 | 0.0315 | 2.49 |

| T (K) | Mean U of Be | Mean U of V | Mean U of Br |
| --- | --- | --- | --- |
| 0 | 0.0055 | 0.0027 | 0.0034 |
| 100 | 0.0115 | 0.0096 | 0.0128 |
| 200 | 0.0192 | 0.0184 | 0.0249 |
| 300 | 0.0274 | 0.0273 | 0.0371 |
| 400 | 0.0357 | 0.0363 | 0.0494 |
| 600 | 0.0527 | 0.0542 | 0.0740 |
| 900 | 0.0785 | 0.0812 | 0.1110 |

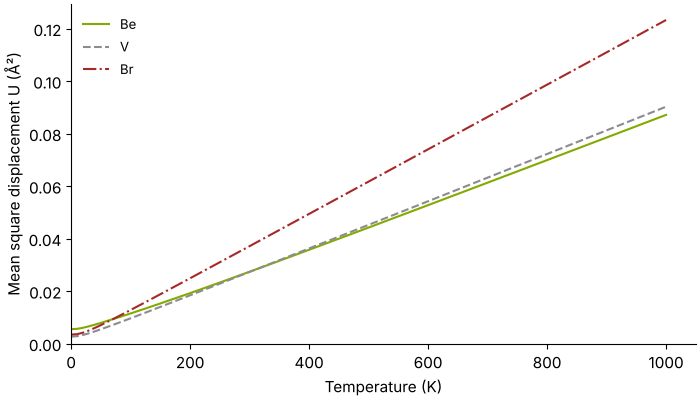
The harmonic mean square displacement along one direction in S63, averaged over directions and over each element's atoms. What remains at 0 K is zero-point motion.

#### The strongest X-ray line, worked through

For 1 −3 1, d = 3.1930 Å, so 2θ = 27.92° and sin θ/λ = 0.1566 per Å. Each element's sum is over its atoms in the calculated cell of 44, and holds their phases and thermal factors.

| Element | f (electrons) | Sum, real part | Imaginary part |
| --- | --- | --- | --- |
| Be | 2.40 | 0.006 | −0.013 |
| V | 18.43 | 1.788 | 0.619 |
| Br | 29.77 | 11.072 | −26.991 |

Adding f times each sum gives |F| = 871.3 electrons. The line's strength is |F|² times the number of equivalent reflections, 2, times the Lorentz and polarisation factor (1 + cos²2θ)/(sin²θ·cos θ) = 31.5. Neutrons have the same form without the factor 1 + cos²2θ.

#### Lines

From 2θ = 3.1° to 70°, 110 distinct reflections reach 1% of the strongest for X-rays or for neutrons. Reflections that overlap are listed apart.

| h k l | d (Å) | 2θ (°) | Equivalents | X-ray F (electrons) | X-ray strength (strongest = 100) | Neutron F (fm) | Neutron strength (strongest = 100) |
| --- | --- | --- | --- | --- | --- | --- | --- |
| 0 0 1 | 19.9883 | 4.42 | 2 | 28.9 | 4.7 | 47.9 | 100.0 |
| 0 0 3 | 6.6628 | 13.28 | 2 | 14.2 | 0.1 | 49.4 | 11.9 |
| 0 2 1 | 5.9126 | 14.97 | 2 | 10.1 | 0.0 | 50.0 | 9.6 |
| 0 2 −1 | 5.6565 | 15.65 | 2 | 8.6 | 0.0 | 51.0 | 9.2 |
| 1 0 0 | 5.5971 | 15.82 | 2 | 50.5 | 1.1 | 1.2 | 0.0 |
| 0 2 2 | 5.3613 | 16.52 | 2 | 185.2 | 13.5 | 75.9 | 18.2 |
| 1 1 0 | 5.0778 | 17.45 | 2 | 60.0 | 1.3 | 4.1 | 0.0 |
| 0 0 4 | 4.9971 | 17.74 | 2 | 197.7 | 13.3 | 78.9 | 17.2 |
| 0 2 −2 | 4.9946 | 17.74 | 2 | 197.5 | 13.2 | 78.8 | 17.1 |
| 1 1 1 | 4.9625 | 17.86 | 2 | 57.0 | 1.1 | 2.8 | 0.0 |
| −1 1 1 | 4.9611 | 17.86 | 2 | 56.9 | 1.1 | 2.8 | 0.0 |
| 0 2 3 | 4.6635 | 19.01 | 2 | 2.6 | 0.0 | 53.6 | 6.9 |
| 1 1 2 | 4.5914 | 19.32 | 2 | 68.5 | 1.3 | 5.2 | 0.1 |
| 0 2 −3 | 4.3063 | 20.61 | 2 | 15.8 | 0.1 | 54.6 | 6.1 |
| 0 0 5 | 3.9977 | 22.22 | 2 | 9.5 | 0.0 | 50.8 | 4.6 |
| −1 1 4 | 3.6217 | 24.56 | 2 | 90.5 | 1.4 | 11.8 | 0.2 |
| 0 2 5 | 3.4631 | 25.70 | 2 | 23.6 | 0.1 | 44.5 | 2.7 |
| 0 2 −5 | 3.2171 | 27.71 | 2 | 24.2 | 0.1 | 54.8 | 3.5 |
| 1 1 5 | 3.1950 | 27.90 | 2 | 869.3 | 99.7 | 198.3 | 45.1 |
| 1 −3 1 | 3.1930 | 27.92 | 2 | 871.3 | 100.0 | 198.3 | 45.1 |
| −1 1 5 | 3.1924 | 27.93 | 2 | 864.7 | 98.5 | 197.9 | 44.8 |
| 1 3 −1 | 3.1919 | 27.93 | 2 | 870.5 | 99.7 | 198.2 | 45.0 |
| 0 4 1 | 3.0212 | 29.54 | 2 | 46.7 | 0.3 | 40.9 | 1.7 |
| 0 2 6 | 3.0208 | 29.55 | 2 | 7.5 | 0.0 | 38.7 | 1.5 |
| 0 4 0 | 3.0192 | 29.56 | 2 | 6.6 | 0.0 | 38.3 | 1.5 |
| 0 4 −1 | 2.9507 | 30.27 | 2 | 73.4 | 0.6 | 32.7 | 1.1 |
| 0 0 7 | 2.8555 | 31.30 | 2 | 47.8 | 0.2 | 37.3 | 1.3 |
| 0 4 3 | 2.8365 | 31.51 | 2 | 12.8 | 0.0 | 46.9 | 2.0 |
| −1 1 6 | 2.8283 | 31.61 | 2 | 106.7 | 1.2 | 17.8 | 0.3 |
| 0 2 −6 | 2.8231 | 31.67 | 2 | 711.0 | 50.8 | 131.1 | 15.5 |
| 2 0 0 | 2.7986 | 31.95 | 2 | 754.9 | 56.2 | 140.1 | 17.4 |
| 2 0 1 | 2.7719 | 32.27 | 2 | 49.8 | 0.2 | 45.2 | 1.8 |
| 0 4 4 | 2.6807 | 33.40 | 2 | 717.5 | 46.1 | 135.6 | 15.0 |
| 2 0 −3 | 2.5793 | 34.75 | 2 | 56.1 | 0.3 | 40.9 | 1.3 |
| 2 −2 1 | 2.5088 | 35.76 | 2 | 42.6 | 0.1 | 39.6 | 1.1 |
| 0 0 8 | 2.4985 | 35.91 | 2 | 14.4 | 0.0 | 39.6 | 1.1 |
| 0 4 −4 | 2.4973 | 35.93 | 2 | 15.5 | 0.0 | 39.7 | 1.1 |
| 2 2 2 | 2.4812 | 36.17 | 2 | 15.2 | 0.0 | 41.3 | 1.2 |
| −2 2 2 | 2.4806 | 36.18 | 2 | 14.0 | 0.0 | 41.0 | 1.2 |
| 1 −1 7 | 2.4549 | 36.57 | 2 | 141.9 | 1.5 | 35.0 | 0.9 |
| 1 −3 5 | 2.4542 | 36.59 | 2 | 145.0 | 1.5 | 35.3 | 0.9 |
| 1 1 −7 | 2.4531 | 36.60 | 2 | 139.4 | 1.4 | 35.1 | 0.9 |
| 1 3 −5 | 2.4526 | 36.61 | 2 | 144.1 | 1.5 | 34.8 | 0.8 |
| 2 0 4 | 2.4427 | 36.76 | 2 | 24.1 | 0.0 | 39.9 | 1.1 |
| 2 0 −4 | 2.4407 | 36.79 | 2 | 24.1 | 0.0 | 40.5 | 1.1 |
| 2 2 −3 | 2.3457 | 38.34 | 2 | 43.4 | 0.1 | 40.4 | 1.0 |
| 2 0 5 | 2.2937 | 39.25 | 2 | 41.9 | 0.1 | 42.4 | 1.1 |
| 2 2 6 | 2.0537 | 44.06 | 2 | 136.4 | 0.9 | 72.1 | 2.6 |
| −2 4 1 | 2.0531 | 44.07 | 2 | 16.8 | 0.0 | 50.5 | 1.3 |
| 2 −4 0 | 2.0526 | 44.08 | 2 | 132.4 | 0.9 | 70.4 | 2.5 |
| 2 4 0 | 2.0522 | 44.09 | 2 | 131.7 | 0.8 | 70.5 | 2.5 |
| −2 2 6 | 2.0522 | 44.09 | 2 | 135.0 | 0.9 | 72.1 | 2.6 |
| 2 4 −1 | 2.0302 | 44.60 | 2 | 19.1 | 0.0 | 50.6 | 1.2 |
| 2 −2 6 | 1.9884 | 45.59 | 2 | 709.4 | 22.6 | 224.1 | 23.5 |
| 2 2 −6 | 1.9866 | 45.63 | 2 | 705.8 | 22.4 | 223.6 | 23.3 |
| 0 2 10 | 1.9445 | 46.67 | 2 | 676.8 | 19.5 | 215.3 | 20.8 |
| 0 6 −2 | 1.9433 | 46.70 | 2 | 680.2 | 19.7 | 215.9 | 20.9 |
| 2 4 4 | 1.9362 | 46.89 | 2 | 716.8 | 21.7 | 227.8 | 23.1 |
| −2 4 4 | 1.9355 | 46.90 | 2 | 712.9 | 21.4 | 226.9 | 22.9 |
| 2 2 7 | 1.9307 | 47.03 | 2 | 19.2 | 0.0 | 54.5 | 1.3 |
| 2 −2 7 | 1.8674 | 48.72 | 2 | 46.5 | 0.1 | 49.8 | 1.0 |
| −2 4 5 | 1.8671 | 48.73 | 2 | 62.3 | 0.2 | 62.2 | 1.6 |
| 2 2 −7 | 1.8657 | 48.77 | 2 | 64.1 | 0.2 | 63.1 | 1.7 |
| 2 0 8 | 1.8647 | 48.80 | 2 | 115.7 | 0.5 | 66.7 | 1.9 |
| 2 −4 4 | 1.8639 | 48.82 | 2 | 116.1 | 0.5 | 66.8 | 1.9 |
| 2 0 −8 | 1.8629 | 48.85 | 2 | 116.0 | 0.5 | 67.3 | 1.9 |
| 2 4 −4 | 1.8627 | 48.85 | 2 | 114.8 | 0.5 | 66.6 | 1.8 |
| 0 2 11 | 1.7797 | 51.29 | 2 | 44.9 | 0.1 | 59.0 | 1.3 |
| −2 2 9 | 1.6995 | 53.90 | 2 | 37.3 | 0.0 | 53.4 | 1.0 |
| 1 −1 11 | 1.6934 | 54.11 | 2 | 517.3 | 8.2 | 146.3 | 7.5 |
| 1 −5 7 | 1.6927 | 54.14 | 2 | 518.0 | 8.2 | 146.4 | 7.5 |
| 1 1 −11 | 1.6925 | 54.15 | 2 | 517.4 | 8.1 | 145.5 | 7.4 |
| 1 5 −7 | 1.6920 | 54.16 | 2 | 516.3 | 8.1 | 146.4 | 7.5 |
| 3 1 5 | 1.6827 | 54.49 | 2 | 585.3 | 10.3 | 165.1 | 9.5 |
| 3 −3 1 | 1.6822 | 54.50 | 2 | 577.6 | 10.0 | 164.7 | 9.4 |
| 3 3 −1 | 1.6817 | 54.52 | 2 | 578.7 | 10.0 | 165.0 | 9.4 |
| −3 1 5 | 1.6816 | 54.53 | 2 | 583.0 | 10.2 | 164.1 | 9.3 |
| 0 0 12 | 1.6657 | 55.09 | 2 | 203.1 | 1.2 | 90.2 | 2.8 |
| 0 6 −6 | 1.6649 | 55.12 | 2 | 208.1 | 1.3 | 91.3 | 2.8 |
| 2 −2 9 | 1.6453 | 55.83 | 2 | 52.5 | 0.1 | 55.5 | 1.0 |
| 1 5 9 | 1.6305 | 56.39 | 2 | 532.5 | 7.9 | 153.1 | 7.7 |
| 2 4 8 | 1.6305 | 56.39 | 2 | 114.9 | 0.4 | 65.7 | 1.4 |
| −1 5 9 | 1.6299 | 56.41 | 2 | 533.8 | 7.9 | 152.5 | 7.6 |
| 1 7 3 | 1.6297 | 56.41 | 2 | 535.0 | 7.9 | 153.7 | 7.8 |
| −1 7 3 | 1.6297 | 56.42 | 2 | 530.7 | 7.8 | 153.0 | 7.7 |
| −2 6 2 | 1.6296 | 56.42 | 2 | 120.9 | 0.4 | 68.4 | 1.5 |
| 2 6 2 | 1.6295 | 56.42 | 2 | 118.2 | 0.4 | 67.2 | 1.5 |
| −2 4 8 | 1.6295 | 56.42 | 2 | 109.2 | 0.3 | 64.4 | 1.4 |
| 2 6 3 | 1.6114 | 57.11 | 2 | 37.3 | 0.0 | 56.7 | 1.0 |
| 2 2 10 | 1.5975 | 57.66 | 2 | 462.6 | 5.6 | 101.1 | 3.2 |
| 2 −6 2 | 1.5965 | 57.70 | 2 | 461.9 | 5.6 | 101.2 | 3.3 |
| −2 2 10 | 1.5962 | 57.71 | 2 | 459.2 | 5.6 | 99.6 | 3.1 |
| 2 6 −2 | 1.5959 | 57.72 | 2 | 462.5 | 5.6 | 101.0 | 3.2 |
| 2 −2 10 | 1.5462 | 59.76 | 2 | 202.0 | 1.0 | 91.7 | 2.5 |
| 2 −4 8 | 1.5459 | 59.77 | 2 | 203.7 | 1.0 | 92.6 | 2.6 |
| 2 2 −10 | 1.5448 | 59.82 | 2 | 198.2 | 1.0 | 91.2 | 2.5 |
| 2 4 −8 | 1.5447 | 59.82 | 2 | 202.4 | 1.0 | 92.5 | 2.6 |
| 0 0 13 | 1.5376 | 60.13 | 2 | 57.0 | 0.1 | 59.7 | 1.1 |
| 0 4 12 | 1.5104 | 61.33 | 2 | 173.4 | 0.7 | 82.5 | 2.0 |
| 0 8 0 | 1.5096 | 61.36 | 2 | 173.1 | 0.7 | 81.9 | 1.9 |
| 2 6 6 | 1.5064 | 61.51 | 2 | 177.8 | 0.7 | 85.1 | 2.1 |
| −2 6 6 | 1.5060 | 61.53 | 2 | 177.9 | 0.7 | 85.4 | 2.1 |
| 2 −4 9 | 1.4687 | 63.27 | 2 | 62.1 | 0.1 | 61.6 | 1.0 |
| 0 2 14 | 1.4150 | 65.97 | 2 | 183.4 | 0.7 | 86.1 | 1.9 |
| 0 8 −4 | 1.4141 | 66.01 | 2 | 183.0 | 0.7 | 85.4 | 1.9 |
| 0 4 −12 | 1.4115 | 66.15 | 2 | 430.9 | 3.6 | 161.7 | 6.8 |
| 4 0 0 | 1.3993 | 66.80 | 2 | 537.9 | 5.5 | 201.5 | 10.4 |
| 4 0 −1 | 1.3958 | 66.99 | 2 | 75.6 | 0.1 | 63.6 | 1.0 |
| 4 −2 2 | 1.3476 | 69.72 | 2 | 107.0 | 0.2 | 68.9 | 1.1 |
| 4 2 −2 | 1.3472 | 69.75 | 2 | 105.6 | 0.2 | 68.5 | 1.1 |

### Limits

As a test, six supercells were drawn from the harmonic phonons' own distribution of displacements, with zero-point motion. This is the rms force that the harmonic constants miss in them, as a share of the whole, at the first of 100, 300 and 600 K where it passes 40%. The test's supercell is smaller than the phonons', and has harmonic constants of its own. A large share need not shift an element's mean frequency much.

| T (K) | All atoms of S63 | Be | V | Br |
| --- | --- | --- | --- | --- |
| 600 | 46% | 36% | 47% | 50% |

Texture, absorption, anomalous scattering and diffuse scattering are left out. The neutron pattern is the nuclei's alone, with no magnetic lines. In S63 46% of the rms force at 600 K isn't harmonic, so its values at that temperature and above are rough. No separate long-range electric term is added to the phonons, so the splitting of longitudinal from transverse optical modes is missing at Γ and rough near it.

## Local structure and the atoms' vibrations of polymorph S63

The phonons here are calculated in the learned interatomic potential that was used for the structure search.

Total scattering and X-ray absorption fine structure see distances between atoms, blurred by vibration. Neighbours tend to move together, so the blur is less than their separate motions would give. For two atoms joined by the unit vector d, the mean square relative displacement is σ² = d·U₁·d + d·U₂·d − 2⟨(d·u₁)(d·u₂)⟩, where U is an atom's own mean square displacement and the last term is summed over all the phonons with their phases.

### Polymorph S63

The phonons are the learned potential's, from a supercell of 1452 atoms and a mesh of 14×6×4 wave vectors. Distances are those of its static structure, with no thermal expansion.

#### Near contacts

Each row is a set of contacts that symmetry makes equal, in the first shell of its two elements. Two elements are listed if their shortest distance is within 1.25 times the larger of their nearest-neighbour distances. A shell ends at the widest gap in their distances that begins within 1.35 times the shortest. σ² is in Å². The last column is the share of the two atoms' separate motion at 300 K that their moving together removes.

| Pair | Length (Å) | In the primitive cell | σ² at 20 K | σ² at 100 K | σ² at 200 K | σ² at 300 K | σ² at 450 K | σ² at 600 K | Correlation |
| --- | --- | --- | --- | --- | --- | --- | --- | --- | --- |
| Be–Br | 2.177 | 1 | 0.0044 | 0.0045 | 0.0050 | 0.0059 | 0.0076 | 0.0096 | 88% |
| Be–Br | 2.177 | 1 | 0.0044 | 0.0045 | 0.0050 | 0.0059 | 0.0076 | 0.0096 | 88% |
| Be–Br | 2.178 | 1 | 0.0044 | 0.0045 | 0.0050 | 0.0059 | 0.0077 | 0.0096 | 88% |
| Be–Br | 2.178 | 1 | 0.0044 | 0.0045 | 0.0050 | 0.0060 | 0.0077 | 0.0097 | 88% |
| Be–Br | 2.178 | 1 | 0.0044 | 0.0045 | 0.0050 | 0.0059 | 0.0077 | 0.0096 | 88% |
| Be–Br | 2.178 | 1 | 0.0044 | 0.0045 | 0.0050 | 0.0059 | 0.0077 | 0.0096 | 88% |
| Be–Br | 2.178 | 1 | 0.0044 | 0.0045 | 0.0050 | 0.0059 | 0.0077 | 0.0096 | 88% |
| Be–Br | 2.179 | 1 | 0.0044 | 0.0045 | 0.0051 | 0.0060 | 0.0077 | 0.0097 | 88% |
| Be–Br | 2.179 | 1 | 0.0044 | 0.0045 | 0.0050 | 0.0060 | 0.0077 | 0.0097 | 88% |
| Be–Br | 2.179 | 1 | 0.0045 | 0.0045 | 0.0051 | 0.0060 | 0.0078 | 0.0097 | 88% |
| Be–Br | 2.179 | 1 | 0.0044 | 0.0045 | 0.0050 | 0.0060 | 0.0077 | 0.0097 | 88% |
| Be–Br | 2.179 | 1 | 0.0044 | 0.0045 | 0.0050 | 0.0060 | 0.0077 | 0.0097 | 88% |
| Be–Br | 2.179 | 1 | 0.0045 | 0.0045 | 0.0051 | 0.0060 | 0.0077 | 0.0097 | 88% |
| Be–Br | 2.179 | 1 | 0.0044 | 0.0045 | 0.0050 | 0.0060 | 0.0077 | 0.0097 | 88% |
| Be–Br | 2.179 | 1 | 0.0044 | 0.0045 | 0.0050 | 0.0060 | 0.0077 | 0.0097 | 89% |
| Be–Br | 2.179 | 1 | 0.0045 | 0.0045 | 0.0051 | 0.0060 | 0.0078 | 0.0097 | 88% |
| Be–Br | 2.180 | 1 | 0.0045 | 0.0046 | 0.0051 | 0.0060 | 0.0078 | 0.0098 | 89% |
| Be–Br | 2.180 | 1 | 0.0045 | 0.0045 | 0.0051 | 0.0060 | 0.0077 | 0.0097 | 88% |
| Be–Br | 2.180 | 1 | 0.0045 | 0.0046 | 0.0051 | 0.0060 | 0.0078 | 0.0098 | 89% |
| Be–Br | 2.180 | 1 | 0.0045 | 0.0045 | 0.0051 | 0.0060 | 0.0077 | 0.0097 | 89% |
| Be–Br | 2.180 | 1 | 0.0045 | 0.0045 | 0.0051 | 0.0060 | 0.0078 | 0.0097 | 88% |
| Be–Br | 2.180 | 1 | 0.0045 | 0.0045 | 0.0051 | 0.0060 | 0.0078 | 0.0097 | 88% |
| Be–Br | 2.180 | 1 | 0.0045 | 0.0046 | 0.0051 | 0.0060 | 0.0078 | 0.0098 | 88% |
| Be–Br | 2.180 | 1 | 0.0044 | 0.0045 | 0.0050 | 0.0060 | 0.0077 | 0.0097 | 88% |
| Be–Br | 2.180 | 1 | 0.0045 | 0.0046 | 0.0051 | 0.0060 | 0.0078 | 0.0098 | 89% |
| Be–Br | 2.180 | 1 | 0.0045 | 0.0046 | 0.0051 | 0.0060 | 0.0078 | 0.0098 | 89% |
| Be–Br | 2.180 | 1 | 0.0045 | 0.0045 | 0.0051 | 0.0060 | 0.0078 | 0.0097 | 88% |
| Be–Br | 2.180 | 1 | 0.0044 | 0.0045 | 0.0050 | 0.0060 | 0.0077 | 0.0097 | 88% |
| Be–Br | 2.180 | 1 | 0.0045 | 0.0045 | 0.0051 | 0.0060 | 0.0077 | 0.0097 | 88% |
| Be–Br | 2.180 | 1 | 0.0045 | 0.0046 | 0.0051 | 0.0060 | 0.0078 | 0.0098 | 88% |
| Be–Br | 2.180 | 1 | 0.0045 | 0.0046 | 0.0051 | 0.0060 | 0.0078 | 0.0098 | 89% |
| Be–Br | 2.181 | 1 | 0.0045 | 0.0046 | 0.0051 | 0.0060 | 0.0078 | 0.0098 | 88% |
| V–Br | 2.279 | 1 | 0.0015 | 0.0016 | 0.0019 | 0.0023 | 0.0031 | 0.0040 | 96% |
| V–Br | 2.279 | 1 | 0.0015 | 0.0016 | 0.0019 | 0.0023 | 0.0031 | 0.0040 | 96% |
| V–Br | 2.279 | 1 | 0.0015 | 0.0016 | 0.0019 | 0.0023 | 0.0031 | 0.0040 | 96% |
| V–Br | 2.279 | 1 | 0.0015 | 0.0016 | 0.0019 | 0.0023 | 0.0031 | 0.0040 | 96% |
| V–Br | 2.280 | 1 | 0.0015 | 0.0016 | 0.0019 | 0.0023 | 0.0032 | 0.0040 | 96% |
| V–Br | 2.280 | 1 | 0.0015 | 0.0016 | 0.0019 | 0.0023 | 0.0032 | 0.0040 | 96% |
| V–Br | 2.280 | 1 | 0.0015 | 0.0016 | 0.0019 | 0.0023 | 0.0032 | 0.0040 | 96% |
| V–Br | 2.280 | 1 | 0.0015 | 0.0016 | 0.0019 | 0.0023 | 0.0032 | 0.0041 | 96% |
| V–Br | 2.280 | 1 | 0.0015 | 0.0016 | 0.0019 | 0.0023 | 0.0032 | 0.0041 | 96% |
| V–Br | 2.280 | 1 | 0.0015 | 0.0016 | 0.0019 | 0.0023 | 0.0032 | 0.0040 | 96% |
| V–Br | 2.280 | 1 | 0.0015 | 0.0016 | 0.0019 | 0.0023 | 0.0032 | 0.0041 | 96% |
| V–Br | 2.281 | 1 | 0.0015 | 0.0016 | 0.0019 | 0.0023 | 0.0032 | 0.0041 | 96% |
| V–Br | 2.281 | 1 | 0.0015 | 0.0016 | 0.0019 | 0.0023 | 0.0032 | 0.0041 | 96% |
| V–Br | 2.281 | 1 | 0.0015 | 0.0016 | 0.0019 | 0.0023 | 0.0032 | 0.0041 | 96% |
| V–Br | 2.282 | 1 | 0.0015 | 0.0016 | 0.0019 | 0.0023 | 0.0032 | 0.0041 | 96% |
| V–Br | 2.282 | 1 | 0.0015 | 0.0016 | 0.0019 | 0.0023 | 0.0032 | 0.0041 | 96% |

Where a shell is narrow, a measurement sees its thermal σ² and the static variance of its lengths added together. By kind, and split at any gap of over 0.2 Å, these are:

| Pair | Contacts in the primitive cell | Mean length (Å) | Static variance (Å²) | Thermal σ² at 20 K (Å²) | At 300 K | Range of lengths (Å) | Range of σ² at 300 K |
| --- | --- | --- | --- | --- | --- | --- | --- |
| Be–Br | 32 | 2.179 | 0.0000 | 0.0045 | 0.0060 | 2.177 to 2.181 | 0.0059 to 0.0060 |
| V–Br | 16 | 2.280 | 0.0000 | 0.0015 | 0.0023 | 2.279 to 2.282 | 0.0023 to 0.0023 |

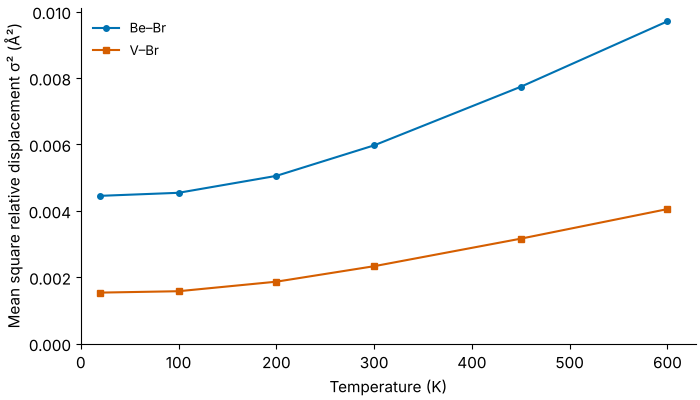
The mean σ² of each kind of near contact in S63. A stiff bond has a small value that rises slowly.

#### Pair distribution

Every pair within 13.5 Å adds a Gaussian of variance σ² at its distance. With ρᵢⱼ(r) the pairs of two elements per Å and per atom, each counted from both of its atoms, ρ the atoms per Å³ and w an element's weight, G(r) = Σ wᵢ·wⱼ·ρᵢⱼ(r)/(⟨w⟩²·r) − 4πr·ρ. Here ρ = 1/28.850. For X-rays w is taken as the atomic number, and for neutrons it is the natural element's scattering length in pymatgen's table. That length is negative for V, whose pairs with the other elements give negative peaks. At 300 K, in 1/Å²:

| r (Å) | X-rays | neutrons |
| --- | --- | --- |
| 1.20 | −0.52 | −0.52 |
| 1.30 | −0.57 | −0.57 |
| 1.40 | −0.61 | −0.61 |
| 1.50 | −0.65 | −0.65 |
| 1.60 | −0.70 | −0.70 |
| 1.70 | −0.74 | −0.74 |
| 1.80 | −0.78 | −0.78 |
| 1.90 | −0.83 | −0.82 |
| 2.00 | −0.83 | −0.53 |
| 2.10 | −0.54 | 1.88 |
| 2.20 | 0.31 | 3.36 |
| 2.30 | 1.59 | 0.12 |
| 2.40 | −0.92 | −0.98 |
| 2.50 | −1.09 | −1.05 |
| 2.60 | −1.13 | −0.87 |
| 2.70 | −1.17 | −0.52 |
| 2.80 | −1.21 | −0.53 |
| 2.90 | −1.26 | −0.97 |
| 3.00 | −1.30 | −1.25 |
| 3.10 | −1.32 | −1.33 |
| 3.20 | −1.24 | −1.28 |
| 3.30 | −0.64 | −0.84 |
| 3.40 | 0.13 | −0.26 |
| 3.50 | 1.06 | 0.42 |
| 3.60 | 2.98 | 1.86 |
| 3.70 | 4.01 | 2.62 |
| 3.80 | 3.47 | 2.21 |
| 3.90 | 2.58 | 1.54 |
| 4.00 | 1.83 | 0.99 |
| 4.10 | 1.09 | 0.51 |
| 4.20 | 0.40 | 0.21 |
| 4.30 | −0.08 | 0.38 |
| 4.40 | −0.31 | 0.86 |
| 4.50 | −0.48 | 0.92 |
| 4.60 | −0.74 | 0.25 |
| 4.70 | −1.06 | −0.57 |
| 4.80 | −1.32 | −1.13 |
| 4.90 | −1.46 | −1.42 |
| 5.00 | −1.42 | −1.50 |
| 5.10 | −1.23 | −1.40 |
| 5.20 | −0.94 | −1.18 |
| 5.30 | −0.63 | −0.86 |
| 5.40 | −0.39 | −0.50 |
| 5.50 | −0.35 | −0.26 |
| 5.60 | −0.52 | −0.26 |
| 5.70 | −0.80 | −0.35 |
| 5.80 | −1.06 | −0.36 |
| 5.90 | −1.21 | −0.31 |
| 6.00 | −1.22 | −0.30 |
| 6.10 | −1.01 | −0.30 |
| 6.20 | −0.41 | −0.07 |
| 6.30 | 0.67 | 0.58 |
| 6.40 | 2.00 | 1.53 |
| 6.50 | 3.01 | 2.32 |
| 6.60 | 3.30 | 2.58 |
| 6.70 | 2.95 | 2.37 |
| 6.80 | 2.21 | 1.86 |
| 6.90 | 1.27 | 1.23 |
| 7.00 | 0.32 | 0.59 |
| 7.10 | −0.47 | −0.09 |
| 7.20 | −1.01 | −0.76 |
| 7.30 | −1.22 | −1.21 |
| 7.40 | −1.10 | −1.23 |
| 7.50 | −0.78 | −0.89 |
| 7.60 | −0.42 | −0.40 |
| 7.70 | −0.18 | 0.01 |
| 7.80 | −0.11 | 0.28 |
| 7.90 | −0.15 | 0.43 |
| 8.00 | −0.20 | 0.51 |

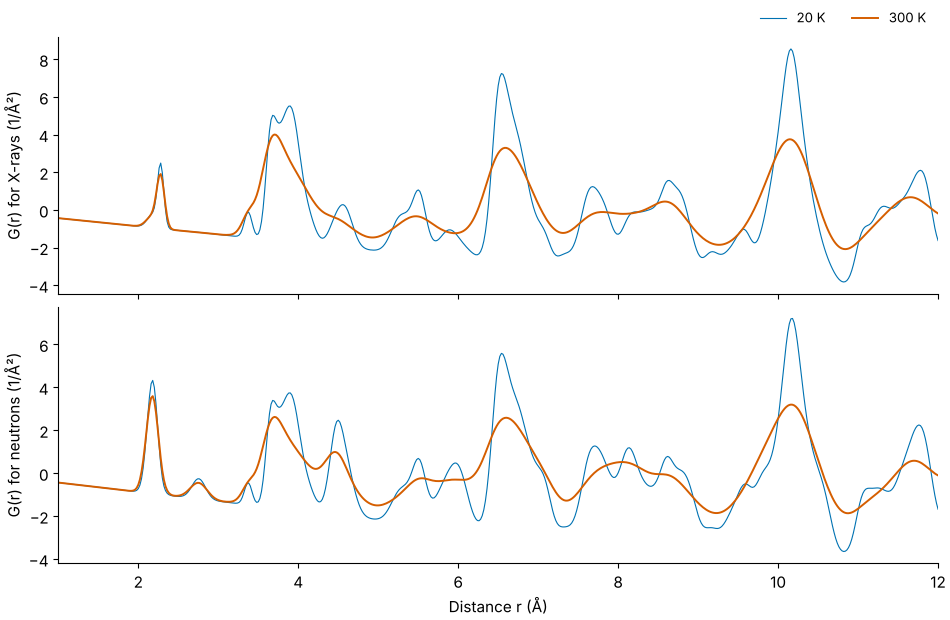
The reduced pair distribution function of S63 at 20 and 300 K, weighted for X-rays and for neutrons. The peaks' widths come from harmonic vibration alone, with no instrument's blur.

#### Kinetic energies and isotopes

An atom's kinetic energy K is half of its share of every mode's energy, and its mean force constant is its mass times its mean square angular frequency. K exceeds the classical 3kT/2 by an amount that, when hot, goes as the force constant over the mass, so among one element's sites the stiffest draws the heavy isotopes most. Modes too soft to count elsewhere are given their classical energy here. For a nominal isotope one unit heavier than the element's mean mass m, whether or not it has one, ln β = (K/kT − 3/2)/(m + 1), to first order in the mass. For the first site below at 300 K that is (55.063/25.852 − 1.5)/(9.01 + 1) = 62.91×10⁻³. Between two phases at equilibrium the difference of their 1000 ln β is the vibrational part of the fractionation, per thousand. In the heaviest elements the nucleus's size matters more.

| Element | Atoms | Nearest neighbour (Å) | K at 20 K (meV) | K at 300 K | K at 600 K | Force constant (N/m) | 1000 ln β at 300 K | At 600 K |
| --- | --- | --- | --- | --- | --- | --- | --- | --- |
| Be | 1 | 2.178 | 44.249 | 55.063 | 86.291 | 128 | 62.91 | 16.87 |
| Be | 1 | 2.179 | 44.139 | 54.989 | 86.249 | 127 | 62.63 | 16.79 |
| Be | 1 | 2.178 | 44.214 | 55.039 | 86.277 | 128 | 62.82 | 16.85 |
| Be | 1 | 2.177 | 44.317 | 55.108 | 86.317 | 128 | 63.09 | 16.92 |
| Be | 1 | 2.179 | 44.215 | 55.039 | 86.277 | 128 | 62.82 | 16.85 |
| Be | 1 | 2.177 | 44.321 | 55.110 | 86.318 | 128 | 63.10 | 16.93 |
| Be | 1 | 2.178 | 44.265 | 55.071 | 86.296 | 128 | 62.95 | 16.88 |
| Be | 1 | 2.179 | 44.152 | 54.997 | 86.254 | 128 | 62.66 | 16.80 |
| V | 1 | 2.279 | 26.687 | 46.051 | 81.336 | 309 | 5.42 | 1.41 |
| V | 1 | 2.279 | 26.721 | 46.067 | 81.345 | 310 | 5.43 | 1.41 |
| V | 1 | 2.279 | 26.710 | 46.061 | 81.341 | 310 | 5.42 | 1.41 |
| V | 1 | 2.279 | 26.701 | 46.057 | 81.339 | 310 | 5.42 | 1.41 |
| Br | 1 | 2.280 | 8.994 | 40.060 | 78.214 | 84 | 0.61 | 0.16 |
| Br | 1 | 2.180 | 10.725 | 40.218 | 78.296 | 95 | 0.69 | 0.18 |
| Br | 1 | 2.180 | 10.718 | 40.217 | 78.296 | 95 | 0.69 | 0.18 |
| Br | 1 | 2.280 | 9.202 | 40.079 | 78.224 | 85 | 0.62 | 0.16 |
| Br | 1 | 2.179 | 10.698 | 40.220 | 78.298 | 95 | 0.69 | 0.18 |
| Br | 1 | 2.279 | 9.087 | 40.070 | 78.219 | 85 | 0.62 | 0.16 |
| Br | 1 | 2.279 | 9.141 | 40.076 | 78.223 | 85 | 0.62 | 0.16 |
| Br | 1 | 2.178 | 10.720 | 40.223 | 78.299 | 95 | 0.69 | 0.18 |
| Br | 1 | 2.281 | 8.961 | 40.052 | 78.210 | 84 | 0.61 | 0.16 |
| Br | 1 | 2.280 | 9.180 | 40.072 | 78.220 | 85 | 0.62 | 0.16 |
| Br | 1 | 2.282 | 9.157 | 40.068 | 78.218 | 85 | 0.62 | 0.16 |
| Br | 1 | 2.280 | 9.003 | 40.063 | 78.215 | 84 | 0.61 | 0.16 |
| Br | 1 | 2.177 | 10.728 | 40.229 | 78.302 | 96 | 0.69 | 0.18 |
| Br | 1 | 2.179 | 10.675 | 40.216 | 78.296 | 95 | 0.69 | 0.18 |
| Br | 1 | 2.178 | 10.745 | 40.232 | 78.304 | 96 | 0.70 | 0.18 |
| Br | 1 | 2.180 | 10.669 | 40.215 | 78.295 | 95 | 0.69 | 0.18 |
| Br | 1 | 2.281 | 9.060 | 40.061 | 78.215 | 84 | 0.61 | 0.16 |
| Br | 1 | 2.180 | 10.729 | 40.219 | 78.297 | 95 | 0.69 | 0.18 |
| Br | 1 | 2.180 | 10.719 | 40.217 | 78.296 | 95 | 0.69 | 0.18 |
| Br | 1 | 2.280 | 9.117 | 40.067 | 78.218 | 85 | 0.62 | 0.16 |
| Br | 1 | 2.179 | 10.680 | 40.217 | 78.296 | 95 | 0.69 | 0.18 |
| Br | 1 | 2.279 | 8.987 | 40.064 | 78.217 | 84 | 0.62 | 0.16 |
| Br | 1 | 2.279 | 9.119 | 40.072 | 78.220 | 85 | 0.62 | 0.16 |
| Br | 1 | 2.178 | 10.693 | 40.220 | 78.298 | 95 | 0.69 | 0.18 |
| Br | 1 | 2.280 | 9.076 | 40.067 | 78.218 | 85 | 0.62 | 0.16 |
| Br | 1 | 2.281 | 9.125 | 40.065 | 78.217 | 84 | 0.62 | 0.16 |
| Br | 1 | 2.282 | 9.133 | 40.065 | 78.216 | 84 | 0.62 | 0.16 |
| Br | 1 | 2.280 | 9.097 | 40.063 | 78.215 | 84 | 0.61 | 0.16 |
| Br | 1 | 2.177 | 10.725 | 40.229 | 78.302 | 95 | 0.69 | 0.18 |
| Br | 1 | 2.179 | 10.682 | 40.218 | 78.297 | 95 | 0.69 | 0.18 |
| Br | 1 | 2.178 | 10.736 | 40.230 | 78.303 | 96 | 0.69 | 0.18 |
| Br | 1 | 2.179 | 10.675 | 40.217 | 78.296 | 95 | 0.69 | 0.18 |

### Limits

As a test, six supercells were drawn from the harmonic phonons' own distribution of displacements, with zero-point motion. This is the rms force that the harmonic constants miss in them, as a share of the whole, at the first of 100, 300 and 600 K where it passes 40%. The test's supercell is smaller than the phonons', and has harmonic constants of its own. A large share need not shift an element's mean frequency much.

| T (K) | All atoms of S63 | Be | V | Br |
| --- | --- | --- | --- | --- |
| 600 | 46% | 36% | 47% | 50% |

The motion is harmonic, so the peaks are symmetric. These values have no error bar of their own. The potential has no spins, so magnetic order, its heat capacity and its coupling to the lattice are left out. In S63 46% of the rms force at 600 K isn't harmonic, so its values at that temperature and above are rough. No separate long-range electric term is added to the phonons, so the splitting of longitudinal from transverse optical modes is missing at Γ and rough near it.

## Thermoelectric transport in Be2VBr8 (S63)

The bands are VASP's, in r²SCAN, with a Hubbard U where the polymorph has one.

The values are those of state S63, which stands for the polymorph. The bands, and any rates of scattering, are those of the calculation of the carriers.

### From the bands alone

The Seebeck coefficient S is the mean entropy that a carrier takes with it, over its charge. It depends on how the time between collisions changes with energy, and not on its size, so with few carriers, all of one kind, the bands nearly settle it. Rigid bands are filled to each doping. Two simple models show how much it hangs on the scattering: one time for all carriers, and a rate in proportion to the density of states, as sound waves give. σ/τ is the conductivity for each second of that one time. A mean S is tr(σS)/tr σ, in which each direction counts by its conductivity, so off-diagonal terms can put it outside the three entries shown. The second model's rate can turn the sign of S, which is that model's doing and no prediction. Where heat excites about as many carriers as the doping gives, electrons and holes cancel in S, which then hangs on the gap and on the ratio of their times.

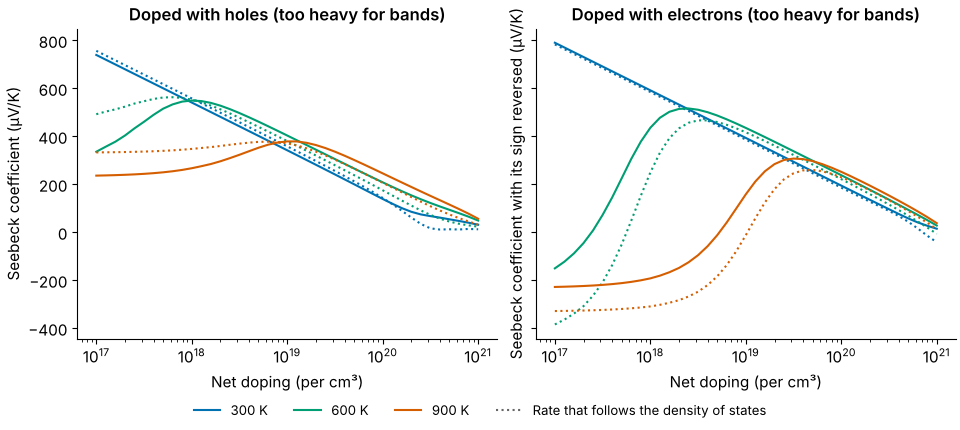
The Seebeck coefficient of Be2VBr8 (S63) from its bands alone, for grains side by side. Solid lines give every carrier the same time between collisions, and dotted ones a rate of scattering in proportion to the density of states. Where the carriers are too heavy for bands, the values are only formal.

With holes, which are too heavy for band transport, so that these are formal values, BoltzTraP2's sums give the following, with S in μV/K:

| T (K) | Net doping per cm³ | Fermi level into the band (eV) | S xx | S yy | S zz | Mean S | Mean S in the second model | σ/τ (S/(m s)) |
| --- | --- | --- | --- | --- | --- | --- | --- | --- |
| 300 | 10¹⁷ | −0.177 | +741 | +658 | +660 | +739 | +756 | 6.66×10¹⁴ |
| 300 | 3×10¹⁷ | −0.148 | +647 | +563 | +565 | +645 | +662 | 2.00×10¹⁵ |
| 300 | 10¹⁸ | −0.117 | +543 | +459 | +461 | +541 | +558 | 6.66×10¹⁵ |
| 300 | 3×10¹⁸ | −0.088 | +448 | +364 | +366 | +446 | +463 | 2.00×10¹⁶ |
| 300 | 10¹⁹ | −0.056 | +344 | +259 | +261 | +342 | +358 | 6.64×10¹⁶ |
| 300 | 3×10¹⁹ | −0.024 | +247 | +161 | +161 | +246 | +260 | 1.98×10¹⁷ |
| 300 | 10²⁰ | +0.020 | +140 | +49 | +40 | +139 | +143 | 6.46×10¹⁷ |
| 300 | 3×10²⁰ | +0.099 | +69 | +29 | −39 | +69 | +19 | 1.78×10¹⁸ |
| 300 | 10²¹ | +0.244 | +30 | +142 | +103 | +31 | +12 | 4.78×10¹⁸ |
| 600 | 10¹⁷ | −0.322 | +334 | +467 | +484 | +336 | +492 | 2.77×10¹⁵ |
| 600 | 3×10¹⁷ | −0.305 | +453 | +515 | +508 | +454 | +544 | 3.39×10¹⁵ |
| 600 | 10¹⁸ | −0.263 | +549 | +519 | +487 | +549 | +553 | 6.79×10¹⁵ |
| 600 | 3×10¹⁸ | −0.209 | +501 | +447 | +409 | +501 | +481 | 1.85×10¹⁶ |
| 600 | 10¹⁹ | −0.146 | +404 | +348 | +307 | +403 | +380 | 6.09×10¹⁶ |
| 600 | 3×10¹⁹ | −0.086 | +310 | +257 | +211 | +309 | +284 | 1.82×10¹⁷ |
| 600 | 10²⁰ | −0.012 | +208 | +171 | +105 | +208 | +175 | 5.92×10¹⁷ |
| 600 | 3×10²⁰ | +0.079 | +125 | +159 | +36 | +125 | +76 | 1.66×10¹⁸ |
| 600 | 10²¹ | +0.237 | +48 | +121 | +69 | +49 | +23 | 4.43×10¹⁸ |
| 900 | 10¹⁷ | −0.320 | +236 | +286 | +284 | +236 | +333 | 3.27×10¹⁶ |
| 900 | 3×10¹⁷ | −0.318 | +242 | +292 | +287 | +243 | +336 | 3.31×10¹⁶ |
| 900 | 10¹⁸ | −0.312 | +266 | +313 | +298 | +267 | +347 | 3.45×10¹⁶ |
| 900 | 3×10¹⁸ | −0.294 | +319 | +356 | +319 | +320 | +368 | 3.96×10¹⁶ |
| 900 | 10¹⁹ | −0.243 | +379 | +396 | +321 | +379 | +370 | 6.67×10¹⁶ |
| 900 | 3×10¹⁹ | −0.165 | +339 | +351 | +259 | +339 | +307 | 1.67×10¹⁷ |
| 900 | 10²⁰ | −0.064 | +245 | +270 | +164 | +245 | +206 | 5.33×10¹⁷ |
| 900 | 3×10²⁰ | +0.048 | +155 | +213 | +94 | +156 | +113 | 1.50×10¹⁸ |
| 900 | 10²¹ | +0.228 | +55 | +117 | +66 | +56 | +31 | 3.93×10¹⁸ |

With four different tenths of the k-points left out of the fit, the mean S at 300 K and 10¹⁹ holes per cm³ is +341.7, +341.6, +341.7 and +341.6.

With electrons, which are too heavy for band transport, so that these are formal values, BoltzTraP2's sums give the following, with S in μV/K:

| T (K) | Net doping per cm³ | Fermi level into the band (eV) | S xx | S yy | S zz | Mean S | Mean S in the second model | σ/τ (S/(m s)) |
| --- | --- | --- | --- | --- | --- | --- | --- | --- |
| 300 | 10¹⁷ | −0.194 | −790 | −840 | −760 | −790 | −783 | 3.79×10¹⁴ |
| 300 | 3×10¹⁷ | −0.166 | −695 | −745 | −665 | −696 | −688 | 1.14×10¹⁵ |
| 300 | 10¹⁸ | −0.135 | −592 | −642 | −562 | −592 | −585 | 3.78×10¹⁵ |
| 300 | 3×10¹⁸ | −0.106 | −497 | −547 | −467 | −497 | −490 | 1.13×10¹⁶ |
| 300 | 10¹⁹ | −0.075 | −393 | −444 | −364 | −393 | −386 | 3.77×10¹⁶ |
| 300 | 3×10¹⁹ | −0.044 | −298 | −351 | −271 | −298 | −291 | 1.12×10¹⁷ |
| 300 | 10²⁰ | −0.007 | −194 | −254 | −174 | −194 | −186 | 3.64×10¹⁷ |
| 300 | 3×10²⁰ | +0.040 | −100 | −189 | −104 | −100 | −93 | 9.97×10¹⁷ |
| 300 | 10²¹ | +0.135 | −13 | −129 | −66 | −15 | +42 | 2.00×10¹⁸ |
| 600 | 10¹⁷ | −0.362 | +149 | +363 | +418 | +151 | +385 | 2.43×10¹⁵ |
| 600 | 3×10¹⁷ | −0.345 | −58 | +202 | +301 | −56 | +223 | 2.40×10¹⁵ |
| 600 | 10¹⁸ | −0.302 | −436 | −311 | −156 | −436 | −249 | 3.50×10¹⁵ |
| 600 | 3×10¹⁸ | −0.248 | −512 | −577 | −466 | −513 | −465 | 8.68×10¹⁵ |
| 600 | 10¹⁹ | −0.186 | −434 | −539 | −446 | −435 | −417 | 2.81×10¹⁶ |
| 600 | 3×10¹⁹ | −0.128 | −342 | −451 | −360 | −342 | −327 | 8.33×10¹⁶ |
| 600 | 10²⁰ | −0.061 | −237 | −348 | −260 | −238 | −221 | 2.68×10¹⁷ |
| 600 | 3×10²⁰ | +0.010 | −140 | −252 | −173 | −140 | −121 | 7.23×10¹⁷ |
| 600 | 10²¹ | +0.118 | −27 | −124 | −62 | −28 | +7 | 1.52×10¹⁸ |
| 900 | 10¹⁷ | −0.380 | +228 | +279 | +280 | +228 | +329 | 3.24×10¹⁶ |
| 900 | 3×10¹⁷ | −0.378 | +220 | +272 | +276 | +220 | +324 | 3.21×10¹⁶ |
| 900 | 10¹⁸ | −0.372 | +192 | +246 | +261 | +192 | +309 | 3.11×10¹⁶ |
| 900 | 3×10¹⁸ | −0.355 | +103 | +160 | +205 | +103 | +253 | 2.93×10¹⁶ |
| 900 | 10¹⁹ | −0.304 | −158 | −138 | −32 | −158 | +12 | 3.24×10¹⁶ |
| 900 | 3×10¹⁹ | −0.228 | −306 | −368 | −282 | −307 | −241 | 6.47×10¹⁶ |
| 900 | 10²⁰ | −0.132 | −251 | −336 | −270 | −252 | −229 | 1.95×10¹⁷ |
| 900 | 3×10²⁰ | −0.035 | −157 | −242 | −183 | −158 | −138 | 5.24×10¹⁷ |
| 900 | 10²¹ | +0.101 | −37 | −112 | −61 | −38 | −13 | 1.15×10¹⁸ |

With four different tenths of the k-points left out of the fit, the mean S at 300 K and 10¹⁹ electrons per cm³ is −393.2, −393.3, −393.2 and −393.2.

### Limits

The error bar on a Seebeck coefficient from the bands alone is its largest change when a tenth of the k-points is left out of the fit. That covers the sampling alone, and not the functional or the model. Spin–orbit coupling is left out of S63, though heavy elements make up much of a band edge in the run that relaxed the cell, so that side's mass is uncertain. U − J is 1.9 eV on V d, as fixed by matching half of HSE06's gap in this compound. The moments were started parallel, as in the lowest of the calculated orders, and the cell ended with 4.0 μB. That state is kept at every temperature. That parts the two spins' edges by 1067 meV for holes and 1020 meV for electrons. Once heat disorders the moments both spins would count alike, which can double a band's effective density of states and add up to (k/e) ln 2 to the size of its Seebeck coefficient. Any open shell's filling is the one in which the run settled, and wasn't compared with others. No power factor is given. Moments that heat has disordered would scatter the carriers and change their bands, which this calculation leaves out. The holes are so heavy that they may hop, and the Seebeck coefficient of a band then doesn't apply. The electrons are so heavy that they may hop, and the Seebeck coefficient of a band then doesn't apply. The bands are taken as rigid, and as they are at 0 K. Whether the crystal can be doped so far, or survives these temperatures, isn't decided here.

Further known sources of error: the choice of spin order or orbital filling.
